# Simulated properties of Hg3Bi5Cl28, polymorph S370 (part 2 of 3)

The nominal charges in Hg3Bi5Cl28 are Hg +1, Bi +5 and Cl -1. A structure search gave the polymorphs and their orderings their names. “The learned potential” is the interatomic potential of that search. PET-MAD and PET-OMat are open learned potentials, and are named wherever they're used. Our DFT code, like VASP, is a plane-wave DFT code. These logs supplement a report on the compound, whose other calculations supply the inputs that aren't derived here.

S370, an ordered state, as relaxed in r²SCAN+rVV10 with no U, in fractional coordinates:
P1; a 10.412, b 10.430, c 10.541, α 66.0, β 75.0, γ 79.1
Hg 0.309 0.320 0.003
Hg 0.971 0.465 0.183
Hg 0.156 0.543 0.683
Bi 0.544 0.057 0.273
Bi 0.192 0.232 0.479
Bi 0.717 0.730 0.964
Bi 0.793 0.798 0.535
Bi 0.361 0.954 0.846
Cl 0.164 0.988 0.684
Cl 0.531 0.317 0.018
Cl 0.315 0.240 0.730
Cl 0.487 0.230 0.400
Cl 0.268 0.085 0.308
Cl 0.822 0.045 0.978
Cl 0.889 0.220 0.817
Cl 0.959 0.229 0.444
Cl 0.294 0.603 0.787
Cl 0.036 0.458 0.578
Cl 0.198 0.470 0.211
Cl 0.083 0.309 0.009
Cl 0.564 0.373 0.629
Cl 0.718 0.493 0.523
Cl 0.737 0.468 0.174
Cl 0.027 0.826 0.533
Cl 0.693 0.798 0.215
Cl 0.974 0.713 0.944
Cl 0.782 0.580 0.803
Cl 0.297 0.735 0.281
Cl 0.395 0.577 0.421
Cl 0.463 0.680 0.967
Cl 0.791 0.051 0.318
Cl 0.500 0.000 0.994
Cl 0.708 0.950 0.697
Cl 0.501 0.856 0.522
Cl 0.916 0.701 0.306
Cl 0.166 0.929 0.042
Hg has 2 or 5 Cl at 2.31–2.83 Å (uncounted ones from 2.91); Bi has 5 or 6 Cl at 2.46–2.99 Å (uncounted ones from 3.01); Cl–Cl contacts of 2.01–2.02 Å.
By those neighbours, the Hg polyhedra share corners with one another and form isolated groups; the Bi polyhedra share corners and edges with one another and form isolated groups. All the bonds between cations and anions together form isolated groups and chains.

A calculation below may use another cell or other axes, or relax the structure again.

## Optical properties of Hg3Bi5Cl28 in polymorph S370

It is one ordered structure, in space group P1.

#### Set-up

The cell has 36 atoms, and these vectors in Å, which fix the axes x, y and z and all fractional coordinates: a₁ = (10.4291, 0.0423, 0.0763); a₂ = (1.9313, 10.2315, 0.0188); a₃ = (4.2125, 1.9551, 9.4625). The ground state is that of r²SCAN+rVV10 in VASP, at 600 eV on a 2×2×2 mesh, with 341 valence electrons. No Hubbard U is added. The spins are in the lowest collinear order that was found for a cell of 36 atoms, with all parallel.

```
       N       E                     dE             d eps       ncg     rms          rms(c)
DAV:   1     0.479973318874E+04    0.47997E+04   -0.17897E+05  9405   0.208E+03
DAV:   2     0.485474643692E+03   -0.43143E+04   -0.40421E+04  7665   0.683E+02
DAV:   3    -0.585417941334E+03   -0.10709E+04   -0.10147E+04 10110   0.369E+02
DAV:   4    -0.725762555406E+03   -0.14034E+03   -0.13747E+03 12000   0.154E+02
DAV:   5    -0.731540088127E+03   -0.57775E+01   -0.57102E+01 11145   0.386E+01
DAV:   6    -0.731897127157E+03   -0.35704E+00   -0.35617E+00 11430   0.784E+00    0.486E+01
DAV:   7    -0.629838239787E+03    0.10206E+03   -0.22217E+01 10050   0.383E+01    0.372E+01
DAV:   8    -0.627030061299E+03    0.28082E+01   -0.15309E+01 11865   0.158E+01    0.199E+01
DAV:   9    -0.628342516556E+03   -0.13125E+01   -0.53297E+00 10290   0.625E+00    0.106E+01
DAV:  10    -0.627446317418E+03    0.89620E+00   -0.14999E+00 11055   0.701E+00    0.292E+00
DAV:  11    -0.627336206658E+03    0.11011E+00   -0.95423E-01 11820   0.272E+00    0.995E-01
DAV:  12    -0.627340038172E+03   -0.38315E-02   -0.56485E-02  9450   0.833E-01    0.769E-01
DAV:  13    -0.627341174175E+03   -0.11360E-02   -0.10075E-02 11385   0.358E-01    0.550E-01
DAV:  14    -0.627342378340E+03   -0.12042E-02   -0.53416E-03 10170   0.432E-01    0.159E-01
DAV:  15    -0.627342621809E+03   -0.24347E-03   -0.12562E-03  9975   0.101E-01    0.117E-01
DAV:  16    -0.627342623415E+03   -0.16062E-05   -0.13582E-04  9180   0.503E-02    0.932E-02
DAV:  17    -0.627342645983E+03   -0.22568E-04   -0.88053E-05  7785   0.376E-02    0.478E-02
DAV:  18    -0.627342668076E+03   -0.22093E-04   -0.10721E-04  8970   0.374E-02    0.168E-02
DAV:  19    -0.627342672659E+03   -0.45825E-05   -0.14793E-05  4980   0.176E-02
   1 F= -.62734267E+03 E0= -.62734267E+03  d E =-.857201E-88  mag=    -0.9999
```

Its density was then held while many empty bands were found on other meshes. ε₂ is the sum of the squared dipoles of all the vertical transitions at each energy, broadened by Gaussians of 0.1 eV, since tetrahedra need too much memory in so large a cell. This treats electrons and holes as independent, so it has no excitons, no local fields and no transitions that need a phonon. These are the optical run's main settings.

```
ENCUT = 600
NBANDS = 452
ISMEAR = 0
SIGMA = 0.1
ISPIN = 2
METAGGA = R2SCAN
LUSE_VDW = True
BPARAM = 11.95
CPARAM = 0.0093
ICHARG = 11
LOPTICS = True
OMEGAMAX = 120
NEDOS = 12001
CSHIFT = 1e-06
```

#### Convergence

On the 2×1×2 mesh VASP's real part begins with the static tensor:

```
  frequency dependent      REAL DIELECTRIC FUNCTION (independent particle, no local field effects) density-density
     E(ev)        X           Y           Z
    0.000000    4.257262    4.895576    4.498703
```

On the 3×2×3 mesh VASP's real part begins with the static tensor:

```
  frequency dependent      REAL DIELECTRIC FUNCTION (independent particle, no local field effects) density-density
     E(ev)        X           Y           Z
    0.000000    4.259934    4.914689    4.504892
```

| Mesh | Distinct points | Bands | Complete to (eV) | Least direct gap (eV) | ε₁(0) along x | Along y | Along z | Mean |
| --- | --- | --- | --- | --- | --- | --- | --- | --- |
| 2×1×2 | 4 | 480 | 25.43 | 1.054 | 4.257 | 4.895 | 4.498 | 4.550 |
| 3×2×3 | 10 | 480 | 25.23 | 1.056 | 4.259 | 4.914 | 4.504 | 4.559 |

A run is complete up to its top band's lowest level, measured from the valence top. VASP rounds the number of bands up to suit its processors, so two meshes can have unlike numbers. The finer mesh is the one used from here on. As a check, the static limit was also summed directly from the dipoles at the mesh's points, as ε = 1 + (8π e²/V) Σ w r²/ΔE, where r² is the squared dipole as a mean over x, y and z, with e² = 14.400 eV Å, V = 1005.55 Å³ and w each point's weight with its spins. That gives 4.559, against 4.560 from VASP. Up to 23 eV, where both runs are complete, this sum is 4.494 on the coarser mesh and 4.503 on the finer. The table shows how this sum and the oscillator strengths build up with the transitions' energy.

| Up to (eV) | ε₁(0) so far | Electrons' worth of strength |
| --- | --- | --- |
| 2 | 1.115 | 0.21 |
| 3 | 1.180 | 0.47 |
| 4 | 1.356 | 2.23 |
| 5 | 1.898 | 10.42 |
| 6 | 2.651 | 27.05 |
| 7 | 3.068 | 39.51 |
| 8 | 3.218 | 45.66 |
| 9 | 3.401 | 55.20 |
| 10 | 3.506 | 62.19 |
| 12 | 3.872 | 94.70 |
| 14 | 4.166 | 130.54 |
| 16 | 4.325 | 156.35 |
| 18 | 4.410 | 174.06 |
| 20 | 4.462 | 187.69 |
| 22 | 4.493 | 197.49 |
| 24 | 4.512 | 204.74 |
| 26 | 4.524 | 210.12 |
| 28 | 4.536 | 216.97 |
| 30 | 4.541 | 219.58 |
| all | 4.559 | 243.88 |

A complete set of bands would give about the cell's 341 electrons, so 97 are missing, all in transitions above 25.23 eV. One electron's strength at the energy ΔE adds (4π e² ħ²/mV)/ΔE² = 1.37 eV²/ΔE² to the static permittivity. So the permittivity here is too low, by at most 97 × 1.37/25.23² = 0.21, and by less as far as those transitions lie higher.

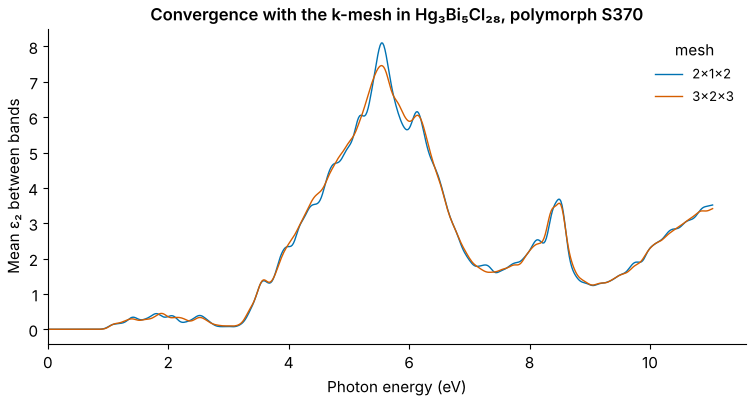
The mean ε₂ of transitions between bands on each k-mesh, as calculated, with no shift and no further smoothing.

#### The gap

The band edges were sought on the finer mesh and in a further run at the held density, at Γ and at the band edges' own points. These are VASP's levels in eV round the gap, where the edges and the least direct gap lie.

```
 spin component 1
 k-point     1 :       0.3333    0.0000    0.3333
  band No.  band energies     occupation
    169       0.3325      1.00000
    170       0.3821      1.00000
    171       1.4384      0.00000
    172       3.5624      0.00000
 spin component 1
 k-point     9 :       0.3333    0.5000    0.3333
  band No.  band energies     occupation
    169       0.3024      1.00000
    170       0.3532      1.00000
    171       1.4141      0.00000
    172       3.5254      0.00000
```

So r²SCAN+rVV10 has the valence top at (0.333, 0, 0.333), spin 1 and the conduction bottom at (0.333, 0.5, 0.333), spin 1, and its gap is 1.4141 − 0.3821 = 1.032 eV. The least direct gap is 1.056 eV, at (0.333, 0, 0.333), spin 1.

A semilocal functional tends to make gaps too narrow, so the levels were calculated again in the hybrid HSE06. A gap needs fewer k-points than a spectrum does. It was run at 500 eV on a 2×1×2 mesh, with the band edges' own points added at no weight where the mesh lacks them. r²SCAN was run first with the same settings and no rVV10, to give the starting orbitals and a gap to compare with.

```
 spin component 1
 k-point     1 :       0.0000    0.0000    0.0000
  band No.  band energies     occupation
    169       0.3414      1.00000
    170       0.3799      1.00000
    171       1.4472      0.00000
    172       3.5787      0.00000
 k-point     2 :       0.5000    0.0000    0.0000
  band No.  band energies     occupation
    169       0.3188      1.00000
    170       0.3587      1.00000
    171       1.4433      0.00000
    172       3.5789      0.00000
 k-point     3 :       0.0000    0.0000    0.5000
  band No.  band energies     occupation
    169       0.3367      1.00000
    170       0.3722      1.00000
    171       1.4438      0.00000
    172       3.5623      0.00000
 k-point     4 :       0.5000    0.0000    0.5000
  band No.  band energies     occupation
    169       0.3379      1.00000
    170       0.3965      1.00000
    171       1.4516      0.00000
    172       3.5837      0.00000
 k-point     5 :       0.3333    0.0000    0.3333
  band No.  band energies     occupation
    169       0.3400      1.00000
    170       0.3928      1.00000
    171       1.4501      0.00000
    172       3.5794      0.00000
 k-point     6 :       0.3333   -0.3333    0.3333
  band No.  band energies     occupation
    169       0.3191      1.00000
    170       0.3706      1.00000
    171       1.4312      0.00000
    172       3.5462      0.00000
 spin component 2
 k-point     1 :       0.0000    0.0000    0.0000
  band No.  band energies     occupation
    170       0.3384      1.00000
    171       0.3724      1.00000
    172       3.5634      0.00000
    173       3.7179      0.00000
 k-point     2 :       0.5000    0.0000    0.0000
  band No.  band energies     occupation
    170       0.3184      1.00000
    171       0.3638      1.00000
    172       3.5644      0.00000
    173       3.6846      0.00000
 k-point     3 :       0.0000    0.0000    0.5000
  band No.  band energies     occupation
    170       0.3347      1.00000
    171       0.3768      1.00000
    172       3.5453      0.00000
    173       3.7140      0.00000
 k-point     4 :       0.5000    0.0000    0.5000
  band No.  band energies     occupation
    170       0.3335      1.00000
    171       0.3907      1.00000
    172       3.5658      0.00000
    173       3.7226      0.00000
 k-point     5 :       0.3333    0.0000    0.3333
  band No.  band energies     occupation
    170       0.3364      1.00000
    171       0.3865      1.00000
    172       3.5618      0.00000
    173       3.7209      0.00000
 k-point     6 :       0.3333   -0.3333    0.3333
  band No.  band energies     occupation
    170       0.3148      1.00000
    171       0.3625      1.00000
    172       3.5301      0.00000
    173       3.7068      0.00000
```

Its gap is 1.4312 − 0.3965 = 1.035 eV, and its least direct gap among these few points 1.055 eV. The hybrid then took these settings and cycles.

```
ENCUT = 500
NBANDS = 184
ISPIN = 2
GGA = PE
LHFCALC = True
HFSCREEN = 0.20787
PRECFOCK = Fast
```

```
       N       E                     dE             d eps       ncg     rms          rms(c)
DAV:   1    -0.121560165077E+03   -0.12156E+03   -0.42416E+00  4920   0.842E+00    0.327E+00
DAV:   2    -0.121631629020E+03   -0.71464E-01   -0.53831E-01  7392   0.313E+00    0.355E+00
DAV:   3    -0.121631989270E+03   -0.36025E-03   -0.26127E-02  6752   0.629E-01    0.282E+00
DAV:   4    -0.121629991599E+03    0.19977E-02   -0.49226E-03  4512   0.263E-01    0.219E+00
DAV:   5    -0.121629277873E+03    0.71373E-03   -0.15662E-03  2936   0.208E-01    0.165E+00
DAV:   6    -0.121629023594E+03    0.25428E-03   -0.11662E-03  2784   0.222E-01    0.124E+00
DAV:   7    -0.121628974741E+03    0.48853E-04   -0.11957E-03  2800   0.217E-01
   1 F= -.12162897E+03 E0= -.12162897E+03  d E =-.339431E-20  mag=    -1.0000
```

These are its levels at every point that was run.

```
 spin component 1
 k-point     1 :       0.0000    0.0000    0.0000
  band No.  band energies     occupation
    169      -0.2725      1.00000
    170      -0.2406      1.00000
    171       1.8371      0.00000
    172       4.0547      0.00000
 k-point     2 :       0.5000    0.0000    0.0000
  band No.  band energies     occupation
    169      -0.2794      1.00000
    170      -0.2147      1.00000
    171       1.8328      0.00000
    172       4.0100      0.00000
 k-point     3 :       0.0000    0.0000    0.5000
  band No.  band energies     occupation
    169      -0.2666      1.00000
    170      -0.2127      1.00000
    171       1.8320      0.00000
    172       4.0362      0.00000
 k-point     4 :       0.5000    0.0000    0.5000
  band No.  band energies     occupation
    169      -0.2503      1.00000
    170      -0.2277      1.00000
    171       1.8400      0.00000
    172       4.0512      0.00000
 k-point     5 :       0.3333    0.0000    0.3333
  band No.  band energies     occupation
    169      -0.2572      1.00000
    170      -0.2296      1.00000
    171       1.8390      0.00000
    172       4.0381      0.00000
 k-point     6 :       0.3333   -0.3333    0.3333
  band No.  band energies     occupation
    169      -0.2810      1.00000
    170      -0.2369      1.00000
    171       1.8107      0.00000
    172       3.9937      0.00000
 spin component 2
 k-point     1 :       0.0000    0.0000    0.0000
  band No.  band energies     occupation
    170      -0.2770      1.00000
    171      -0.2474      1.00000
    172       4.0443      0.00000
    173       4.0870      0.00000
 k-point     2 :       0.5000    0.0000    0.0000
  band No.  band energies     occupation
    170      -0.2738      1.00000
    171      -0.2162      1.00000
    172       3.9994      0.00000
    173       4.1302      0.00000
 k-point     3 :       0.0000    0.0000    0.5000
  band No.  band energies     occupation
    170      -0.2600      1.00000
    171      -0.2173      1.00000
    172       4.0163      0.00000
    173       4.1344      0.00000
 k-point     4 :       0.5000    0.0000    0.5000
  band No.  band energies     occupation
    170      -0.2453      1.00000
    171      -0.2313      1.00000
    172       4.0304      0.00000
    173       4.1337      0.00000
 k-point     5 :       0.3333    0.0000    0.3333
  band No.  band energies     occupation
    170      -0.2600      1.00000
    171      -0.2328      1.00000
    172       4.0194      0.00000
    173       4.1747      0.00000
 k-point     6 :       0.3333   -0.3333    0.3333
  band No.  band energies     occupation
    170      -0.2904      1.00000
    171      -0.2383      1.00000
    172       3.9752      0.00000
    173       4.1640      0.00000
```

The valence top lies at (0, 0, 0.5) in spin 1 and the conduction bottom at (0.333, -0.333, 0.333) in spin 1, so the gap is 1.8107 − (-0.2127) = 2.023 eV. Among these points the least direct gap is 2.045 eV, at (0, 0, 0.5). At the same settings the hybrid thus changes the gap by +0.989 eV. Those settings, with no rVV10, a lower cutoff and fewer points, take the gap from r²SCAN+rVV10's 1.032 to 1.035 eV, which no error bar here covers. Against the gap of the spectrum's own bands, HSE06's lies 2.0234 − 1.0320 = 0.9914 eV higher. Moving all their empty levels up by that puts their least direct gap at 1.056 + 0.991 = 2.05 eV.

These are the gaps within each spin, from the levels of those two runs.

| Spin | r²SCAN (eV) | HSE06 (eV) | Change |
| --- | --- | --- | --- |
| 1 | 1.035 | 2.023 | +0.988 |
| 2 | 3.140 | 4.192 | +1.052 |

For an error bar both were run again on a 1×1×1 mesh. First r²SCAN, then HSE06:

```
 spin component 1
 k-point     2 :       0.3333    0.0000    0.3333
  band No.  band energies     occupation
    169       0.3476      1.00000
    170       0.4032      1.00000
    171       1.4432      0.00000
    172       3.5827      0.00000
 spin component 1
 k-point     3 :       0.3333   -0.3333    0.3333
  band No.  band energies     occupation
    169       0.3286      1.00000
    170       0.3802      1.00000
    171       1.4243      0.00000
    172       3.5492      0.00000
```

```
 spin component 1
 k-point     2 :       0.3333    0.0000    0.3333
  band No.  band energies     occupation
    169      -0.2529      1.00000
    170      -0.2241      1.00000
    171       1.8330      0.00000
    172       4.0383      0.00000
 spin component 1
 k-point     3 :       0.3333   -0.3333    0.3333
  band No.  band energies     occupation
    169      -0.2792      1.00000
    170      -0.2322      1.00000
    171       1.8045      0.00000
    172       3.9935      0.00000
```

Here the gaps are 1.4243 − 0.4032 = 1.021 eV and 1.8045 − (-0.2241) = 2.029 eV, so the hybrid's change is +1.008 eV. HSE06's gaps on the two meshes differ by |2.0234 − 2.0286| = 0.0052 eV.

Spin–orbit coupling was left out, since no p, d or f shell of arsenic or a heavier element makes up 5% of either band edge.

#### Which transitions are allowed

A transition's oscillator strength along an axis is f = ΔE |r|² / (ħ²/2m), with r the dipole between its two states, read from VASP's file WAVEDER. It is added up over degenerate levels, for one spin. ħ²/2m is 3.810 eV Å². Here and below, physical constants are CODATA's. V1 is the highest filled band and C1 the lowest empty one. Here a transition counts as allowed if f reaches 0.05 along some axis, as forbidden if it stays under 0.001, and as weak in between. These are the lowest at the points of the further run, among those from at most the 11 highest filled bands to at most the 7 lowest empty ones, with r²SCAN+rVV10's own energies.

At (0.333, 0, 0.333):

| ΔE (eV) | Spin | From | To | r² along x, y, z (Å²) | f along x | f along y | f along z | Kind |
| --- | --- | --- | --- | --- | --- | --- | --- | --- |
| 1.056 | 1 | V1 (Cl p 97%) | C1 (Cl p 95%) | 0.0298, 0.0187, 0.0832 | 0.0083 | 0.0052 | 0.0231 | weak |
| 1.106 | 1 | V2 (Cl p 93%) | C1 (Cl p 95%) | 0.0174, 0.0073, 0.0074 | 0.0051 | 0.0021 | 0.0021 | weak |
| 1.194 | 1 | V3 (Cl p 97%) | C1 (Cl p 95%) | 0.0126, 0.0085, 0.0017 | 0.0040 | 0.0027 | 0.0005 | weak |
| 1.238 | 1 | V4 (Cl p 92%) | C1 (Cl p 95%) | 0.0020, 0.0135, 0.0164 | 0.0006 | 0.0044 | 0.0053 | weak |
| 1.260 | 1 | V5 (Cl p 91%) | C1 (Cl p 95%) | 0.0082, 0.0083, 0.0008 | 0.0027 | 0.0027 | 0.0003 | weak |
| 1.309 | 1 | V6 (Cl p 85% and Hg d 11%) | C1 (Cl p 95%) | 0.0037, 0.0032, 0.0134 | 0.0013 | 0.0011 | 0.0046 | weak |
| 1.339 | 1 | V7 (Cl p 87%) | C1 (Cl p 95%) | 0.0113, 0.0143, 0.0076 | 0.0040 | 0.0050 | 0.0027 | weak |
| 1.380 | 1 | V8 (Cl p 80% and Bi s 14%) | C1 (Cl p 95%) | 0.0155, 0.2173, 0.1077 | 0.0056 | 0.0787 | 0.0390 | allowed |
| 1.479 | 1 | V9 (Cl p 82% and Bi s 13%) | C1 (Cl p 95%) | 0.0154, 0.0351, 0.0040 | 0.0060 | 0.0136 | 0.0016 | weak |
| 1.520 | 1 | V10 (Cl p 81% and Bi s 12%) | C1 (Cl p 95%) | 0.0253, 0.0227, 0.0042 | 0.0101 | 0.0091 | 0.0017 | weak |
| 1.591 | 1 | V11 (Cl p 83%) | C1 (Cl p 95%) | 0.0288, 0.0097, 0.0224 | 0.0120 | 0.0041 | 0.0093 | weak |
| 3.169 | 2 | V1 (Cl p 97%) | C1 (Cl p 81%) | 0.0028, 0.0039, 0.0016 | 0.0023 | 0.0032 | 0.0014 | weak |

At (0.333, -0.333, 0.333):

| ΔE (eV) | Spin | From | To | r² along x, y, z (Å²) | f along x | f along y | f along z | Kind |
| --- | --- | --- | --- | --- | --- | --- | --- | --- |
| 1.058 | 1 | V1 (Cl p 95%) | C1 (Cl p 94%) | 0.0567, 0.0059, 0.0567 | 0.0158 | 0.0016 | 0.0158 | weak |
| 1.109 | 1 | V2 (Cl p 97%) | C1 (Cl p 94%) | 0.0304, 0.0010, 0.0349 | 0.0089 | 0.0003 | 0.0102 | weak |
| 1.183 | 1 | V3 (Cl p 96%) | C1 (Cl p 94%) | 0.0186, 0.0000, 0.0002 | 0.0058 | 0.0000 | 0.0001 | weak |
| 1.208 | 1 | V4 (Cl p 91%) | C1 (Cl p 94%) | 0.0155, 0.0683, 0.0078 | 0.0049 | 0.0217 | 0.0025 | weak |
| 1.236 | 1 | V5 (Cl p 84%) | C1 (Cl p 94%) | 0.0058, 0.0038, 0.0132 | 0.0019 | 0.0012 | 0.0043 | weak |
| 1.299 | 1 | V6 (Cl p 88%) | C1 (Cl p 94%) | 0.0314, 0.0096, 0.0385 | 0.0107 | 0.0033 | 0.0131 | weak |
| 1.343 | 1 | V7 (Cl p 89%) | C1 (Cl p 94%) | 0.0085, 0.0106, 0.0260 | 0.0030 | 0.0037 | 0.0092 | weak |
| 1.380 | 1 | V8 (Cl p 79% and Bi s 16%) | C1 (Cl p 94%) | 0.0295, 0.1040, 0.0883 | 0.0107 | 0.0377 | 0.0320 | weak |
| 1.472 | 1 | V9 (Cl p 84%) | C1 (Cl p 94%) | 0.0318, 0.0663, 0.0511 | 0.0123 | 0.0256 | 0.0198 | weak |
| 1.515 | 1 | V10 (Cl p 81%) | C1 (Cl p 94%) | 0.0026, 0.0131, 0.0364 | 0.0010 | 0.0052 | 0.0145 | weak |
| 1.574 | 1 | V11 (Cl p 78% and Bi s 13%) | C1 (Cl p 94%) | 0.0193, 0.0538, 0.0120 | 0.0080 | 0.0222 | 0.0049 | weak |
| 3.160 | 2 | V1 (Cl p 95%) | C1 (Cl p 80%) | 0.0032, 0.0000, 0.0054 | 0.0027 | 0.0000 | 0.0045 | weak |

At Γ:

| ΔE (eV) | Spin | From | To | r² along x, y, z (Å²) | f along x | f along y | f along z | Kind |
| --- | --- | --- | --- | --- | --- | --- | --- | --- |
| 1.067 | 1 | V1 (Cl p 98%) | C1 (Cl p 95%) | 0.0290, 0.0180, 0.0923 | 0.0081 | 0.0050 | 0.0258 | weak |
| 1.102 | 1 | V2 (Cl p 95%) | C1 (Cl p 95%) | 0.0003, 0.0079, 0.0062 | 0.0001 | 0.0023 | 0.0018 | weak |
| 1.188 | 1 | V3 (Cl p 95%) | C1 (Cl p 95%) | 0.0005, 0.0086, 0.0023 | 0.0002 | 0.0027 | 0.0007 | weak |
| 1.224 | 1 | V4 (Cl p 97%) | C1 (Cl p 95%) | 0.0003, 0.0361, 0.0063 | 0.0001 | 0.0116 | 0.0020 | weak |
| 1.267 | 1 | V5 (Cl p 88%) | C1 (Cl p 95%) | 0.0086, 0.0002, 0.0006 | 0.0029 | 0.0001 | 0.0002 | weak |
| 1.308 | 1 | V6 (Cl p 84% and Hg d 13%) | C1 (Cl p 95%) | 0.0048, 0.0146, 0.0337 | 0.0016 | 0.0050 | 0.0115 | weak |
| 1.334 | 1 | V7 (Cl p 90%) | C1 (Cl p 95%) | 0.0134, 0.0421, 0.0308 | 0.0047 | 0.0147 | 0.0108 | weak |
| 1.424 | 1 | V8 (Cl p 76% and Bi s 16%) | C1 (Cl p 95%) | 0.0140, 0.0519, 0.0000 | 0.0053 | 0.0194 | 0.0000 | weak |
| 1.438 | 1 | V9 (Cl p 81% and Bi s 14%) | C1 (Cl p 95%) | 0.1049, 0.1198, 0.1490 | 0.0396 | 0.0452 | 0.0562 | allowed |
| 1.506 | 1 | V10 (Cl p 73% and Bi s 16%) | C1 (Cl p 95%) | 0.0031, 0.0033, 0.0001 | 0.0012 | 0.0013 | 0.0001 | weak |
| 1.535 | 1 | V11 (Cl p 81% and Bi s 12%) | C1 (Cl p 95%) | 0.0134, 0.0051, 0.0019 | 0.0054 | 0.0021 | 0.0008 | weak |
| 3.185 | 2 | V1 (Cl p 98%) | C1 (Cl p 83%) | 0.0017, 0.0020, 0.0003 | 0.0014 | 0.0017 | 0.0003 | weak |

The lowest transition, at (0.333, 0, 0.333), goes from Cl p 97% to Cl p 95%. It is weak, with f = 0.023 along z. The lowest allowed one at the points listed lies 0.324 eV higher, at (0.333, 0, 0.333).

#### The spectrum

These are rows of VASP's imaginary part, every 0.1 eV and then every 0.5, on the 3×2×3 mesh, from just under the gap, before any shift.

```
  frequency dependent IMAGINARY DIELECTRIC FUNCTION (independent particle, no local field effects) density-density
     E(ev)      X         Y         Z
    0.800000    0.000057    0.000028    0.000098
    0.900000    0.004340    0.002417    0.007425
    1.000000    0.052343    0.036567    0.088002
    1.100000    0.121141    0.140160    0.194569
    1.200000    0.108726    0.264872    0.181570
    1.300000    0.153709    0.324350    0.260604
    1.400000    0.228526    0.353842    0.300529
    1.500000    0.207006    0.349081    0.227398
    1.600000    0.157999    0.454092    0.203616
    1.700000    0.112845    0.543893    0.232459
    1.800000    0.116891    0.750435    0.294728
    1.900000    0.148521    0.849379    0.333489
    2.000000    0.121117    0.656793    0.281915
    2.100000    0.084375    0.632377    0.270770
    2.200000    0.082154    0.650417    0.251748
    2.300000    0.070871    0.525090    0.197855
    2.400000    0.051183    0.464794    0.221553
    2.500000    0.061383    0.616264    0.313201
    2.600000    0.054850    0.562807    0.252223
    2.700000    0.038715    0.362104    0.151487
    2.800000    0.032237    0.241239    0.095753
    2.900000    0.023526    0.196764    0.074748
    3.000000    0.018121    0.195675    0.070748
    3.100000    0.033317    0.176018    0.068871
    3.200000    0.087141    0.276754    0.117280
    3.300000    0.177495    0.677017    0.332825
    3.400000    0.332182    1.175973    0.616494
    3.500000    0.600314    1.822293    1.035298
    3.600000    0.888911    1.997275    1.292594
    3.700000    1.189784    1.714154    1.125359
    3.800000    1.651206    1.860347    1.491879
    3.900000    2.038215    2.264908    1.993654
    4.000000    2.360844    2.545518    2.334759
    4.100000    2.600220    2.827744    2.577197
    4.200000    2.793974    3.273617    2.936311
    4.300000    3.121899    3.609387    3.331147
    4.400000    3.521135    3.786103    3.710818
    4.500000    3.629815    3.902961    4.009938
    4.600000    3.807032    3.933517    4.532288
    4.700000    3.959132    4.166824    5.308362
    4.800000    4.317288    4.297652    5.723113
    4.900000    4.635016    4.432668    5.997922
    5.000000    4.734227    4.760432    6.374168
    5.100000    4.940509    5.295492    6.411328
    5.200000    5.453556    5.923104    6.563209
    5.300000    5.658994    7.162625    6.750149
    5.400000    5.752455    8.705812    6.728971
    5.500000    5.814997   10.005600    6.392905
    5.600000    5.607061   10.462277    5.991726
    5.700000    5.246474    9.245049    5.831935
    5.800000    5.178790    8.363584    5.754983
    5.900000    5.175374    7.693239    5.458854
    6.000000    5.333379    7.122964    5.251466
    6.100000    5.421102    7.390989    5.225313
    6.200000    5.531678    7.316673    4.927810
    6.300000    5.062821    6.535696    4.425220
    6.400000    4.280008    5.983106    3.902836
    6.500000    3.820658    5.150467    3.658997
    6.600000    3.295775    4.267379    3.265008
    6.700000    2.803353    3.704711    2.718612
    6.800000    2.412364    3.309808    2.333680
    6.900000    2.033104    2.905385    2.027118
    7.000000    1.815338    2.425661    1.802055
    7.100000    1.630693    2.099773    1.694983
    7.200000    1.498276    1.987778    1.608803
    7.300000    1.493656    1.848215    1.518068
    7.400000    1.575110    1.740008    1.534977
    7.500000    1.802038    1.600880    1.580986
    7.600000    2.012498    1.484352    1.654675
    7.700000    2.052810    1.510269    1.829724
    7.800000    2.056724    1.539798    1.857937
    7.900000    2.168379    1.583145    2.161864
    8.000000    2.419243    1.566632    2.669233
    8.100000    2.653465    1.663167    2.839145
    8.200000    2.716375    1.964228    2.720128
    8.300000    3.077245    2.530048    3.256027
    8.400000    3.651979    2.806464    3.931851
    8.500000    3.867514    2.655257    4.187825
    8.600000    2.873269    2.390379    3.140407
    8.700000    1.818094    1.892969    2.024073
    8.800000    1.459893    1.541670    1.556232
    8.900000    1.358745    1.339832    1.417558
    9.000000    1.249684    1.279208    1.278378
    9.100000    1.266952    1.323383    1.211456
    9.200000    1.241808    1.416830    1.258027
    9.300000    1.235986    1.408721    1.355770
    9.400000    1.301240    1.546760    1.448738
    9.500000    1.341802    1.696900    1.562685
    9.600000    1.394805    1.722236    1.664315
    9.700000    1.480372    1.873064    1.819431
    9.800000    1.643288    1.930790    1.983310
    9.900000    1.953869    2.004006    2.161468
   10.000000    2.247045    2.190675    2.412650
   10.100000    2.491751    2.331286    2.481487
   10.200000    2.657256    2.473209    2.444566
   10.300000    2.853926    2.608299    2.596381
   10.400000    2.873383    2.796572    2.769803
   10.500000    2.980895    2.948900    2.812369
   10.600000    3.223436    2.966706    2.945887
   10.700000    3.320145    3.063267    3.136287
   10.800000    3.347896    3.220196    3.345934
   10.900000    3.427267    3.205645    3.411401
   11.000000    3.508080    3.197894    3.449489
   11.500000    3.640355    3.454644    3.552872
   12.000000    3.439956    3.181761    3.275588
   12.500000    3.382900    2.986091    3.301188
   13.000000    3.192919    2.940041    3.050136
   13.500000    2.850373    2.644170    2.813337
   14.000000    2.455385    2.483816    2.386064
   14.500000    2.178452    2.104039    2.080425
   15.000000    1.823832    1.859273    1.763255
   15.500000    1.607648    1.672587    1.604798
   16.000000    1.417619    1.412163    1.408479
   16.500000    1.255041    1.210941    1.232264
   17.000000    1.127533    1.085734    1.105597
   17.500000    1.003987    0.972274    0.992874
   18.000000    0.997212    0.926822    0.921680
   18.500000    0.852620    0.822622    0.845273
   19.000000    0.807885    0.758924    0.783604
   19.500000    0.711816    0.694963    0.691790
   20.000000    0.638670    0.617858    0.640938
   20.500000    0.562511    0.534142    0.566486
   21.000000    0.512789    0.480444    0.479043
   21.500000    0.469755    0.430085    0.461696
   22.000000    0.421478    0.376831    0.437906
   22.500000    0.379578    0.343932    0.385577
   23.000000    0.356151    0.312175    0.352204
   23.500000    0.319229    0.286649    0.323191
   24.000000    0.292998    0.266539    0.302521
```

Every transition under 30 eV was moved up by the 0.991 eV that brings the gap to HSE06's, with its dipole kept, and ε₁ was found again. That takes the mean static permittivity from 4.56 to 4.07, with principal values from 3.68 to 4.49.

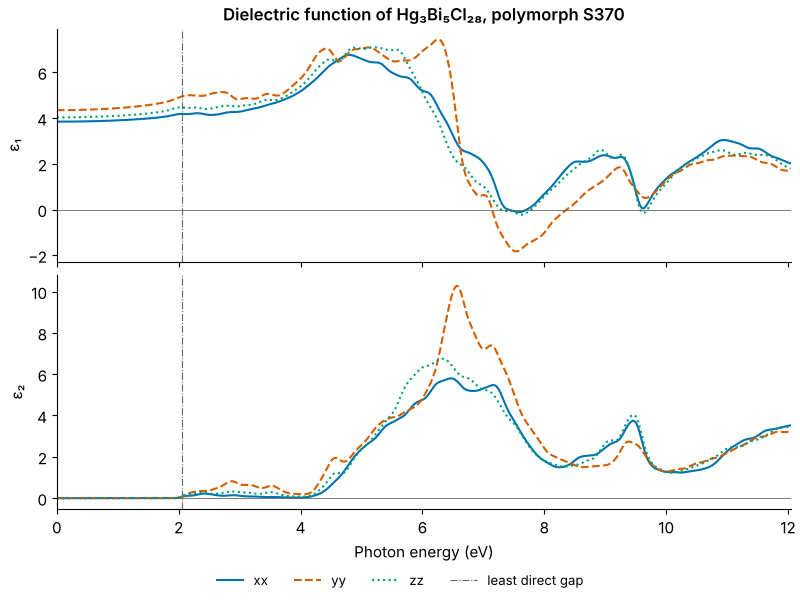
The real (top) and imaginary (bottom) diagonal parts of the dielectric tensor from independent transitions in r²SCAN+rVV10, moved up by 0.99 eV to HSE06's gap, smoothed by 0.05 eV.

The table gives the tensor that results, in the axes above, each value as a mean over 0.02 eV. The complex index is n + ik = √ε, the absorption coefficient is α = 4πk/λ, and the reflectance face on is |(√ε − 1)/(√ε + 1)|². In the table n, k and α are those of the mean of the tensor's diagonal, and R is the mean over its three principal polarisations.

| Energy (eV) | ε₁ xx | ε₁ yy | ε₁ zz | ε₁ xy | ε₁ xz | ε₁ yz | ε₂ xx | ε₂ yy | ε₂ zz | ε₂ xy | ε₂ xz | ε₂ yz | n | k | α (1/µm) | R (%) |
| --- | --- | --- | --- | --- | --- | --- | --- | --- | --- | --- | --- | --- | --- | --- | --- | --- |
| 0.0 | 3.84 | 4.34 | 4.03 | 0.04 | -0.19 | 0.25 | 0.00 | 0.00 | 0.00 | 0.00 | 0.00 | 0.00 | 2.017 | 0.000 | 0.00 | 11.3 |
| 0.5 | 3.85 | 4.36 | 4.04 | 0.04 | -0.19 | 0.26 | 0.00 | 0.00 | 0.00 | 0.00 | 0.00 | 0.00 | 2.022 | 0.000 | 0.00 | 11.4 |
| 1.0 | 3.90 | 4.43 | 4.10 | 0.04 | -0.19 | 0.27 | 0.00 | 0.00 | 0.00 | 0.00 | 0.00 | 0.00 | 2.035 | 0.000 | 0.00 | 11.6 |
| 1.1 | 3.91 | 4.45 | 4.11 | 0.04 | -0.19 | 0.28 | 0.00 | 0.00 | 0.00 | 0.00 | 0.00 | 0.00 | 2.039 | 0.000 | 0.00 | 11.7 |
| 1.2 | 3.92 | 4.47 | 4.13 | 0.04 | -0.20 | 0.29 | 0.00 | 0.00 | 0.00 | 0.00 | 0.00 | 0.00 | 2.044 | 0.000 | 0.00 | 11.7 |
| 1.3 | 3.94 | 4.50 | 4.15 | 0.04 | -0.20 | 0.29 | 0.00 | 0.00 | 0.00 | 0.00 | 0.00 | 0.00 | 2.049 | 0.000 | 0.00 | 11.8 |
| 1.4 | 3.96 | 4.53 | 4.17 | 0.04 | -0.20 | 0.30 | 0.00 | 0.00 | 0.00 | 0.00 | 0.00 | 0.00 | 2.055 | 0.000 | 0.00 | 11.9 |
| 1.5 | 3.98 | 4.56 | 4.20 | 0.04 | -0.20 | 0.31 | 0.00 | 0.00 | 0.00 | 0.00 | 0.00 | 0.00 | 2.061 | 0.000 | 0.00 | 12.0 |
| 1.6 | 4.00 | 4.60 | 4.23 | 0.04 | -0.20 | 0.32 | 0.00 | 0.00 | 0.00 | 0.00 | 0.00 | 0.00 | 2.069 | 0.000 | 0.00 | 12.1 |
| 1.7 | 4.03 | 4.65 | 4.27 | 0.04 | -0.21 | 0.34 | 0.00 | 0.00 | 0.00 | 0.00 | 0.00 | 0.00 | 2.078 | 0.000 | 0.00 | 12.2 |
| 1.8 | 4.07 | 4.71 | 4.32 | 0.03 | -0.21 | 0.36 | 0.00 | 0.00 | 0.00 | 0.00 | 0.00 | 0.00 | 2.089 | 0.000 | 0.00 | 12.4 |
| 1.9 | 4.12 | 4.78 | 4.39 | 0.02 | -0.23 | 0.40 | 0.00 | 0.00 | 0.00 | 0.00 | 0.00 | 0.00 | 2.106 | 0.000 | 0.00 | 12.6 |
| 2.0 | 4.18 | 4.90 | 4.48 | 0.02 | -0.23 | 0.44 | 0.00 | 0.00 | 0.00 | 0.00 | 0.00 | 0.00 | 2.126 | 0.000 | 0.00 | 12.9 |
| 2.1 | 4.17 | 4.99 | 4.44 | 0.05 | -0.15 | 0.46 | 0.12 | 0.15 | 0.20 | -0.03 | -0.06 | 0.09 | 2.129 | 0.036 | 0.77 | 13.0 |
| 2.2 | 4.18 | 5.00 | 4.45 | 0.06 | -0.11 | 0.48 | 0.11 | 0.27 | 0.19 | 0.01 | 0.02 | 0.13 | 2.132 | 0.045 | 0.99 | 13.0 |
| 2.3 | 4.22 | 4.97 | 4.47 | 0.03 | -0.15 | 0.48 | 0.16 | 0.34 | 0.27 | 0.03 | 0.10 | 0.22 | 2.135 | 0.060 | 1.40 | 13.1 |
| 2.4 | 4.18 | 4.96 | 4.39 | -0.02 | -0.24 | 0.39 | 0.23 | 0.35 | 0.30 | 0.05 | 0.15 | 0.26 | 2.125 | 0.069 | 1.68 | 13.0 |
| 2.5 | 4.13 | 5.04 | 4.39 | -0.09 | -0.34 | 0.37 | 0.20 | 0.35 | 0.22 | -0.03 | 0.09 | 0.21 | 2.126 | 0.060 | 1.52 | 13.0 |
| 2.6 | 4.14 | 5.10 | 4.46 | -0.03 | -0.34 | 0.42 | 0.15 | 0.46 | 0.21 | -0.10 | 0.02 | 0.23 | 2.138 | 0.064 | 1.69 | 13.1 |
| 2.7 | 4.19 | 5.14 | 4.52 | -0.01 | -0.33 | 0.44 | 0.11 | 0.56 | 0.24 | -0.08 | -0.01 | 0.29 | 2.149 | 0.070 | 1.93 | 13.3 |
| 2.8 | 4.25 | 5.12 | 4.55 | -0.03 | -0.33 | 0.40 | 0.12 | 0.76 | 0.30 | -0.11 | -0.03 | 0.41 | 2.156 | 0.091 | 2.59 | 13.5 |
| 2.9 | 4.27 | 4.87 | 4.51 | 0.03 | -0.30 | 0.23 | 0.15 | 0.84 | 0.33 | -0.19 | -0.06 | 0.45 | 2.135 | 0.104 | 3.04 | 13.3 |
| 3.0 | 4.27 | 4.80 | 4.51 | 0.10 | -0.29 | 0.18 | 0.12 | 0.65 | 0.28 | -0.14 | -0.03 | 0.32 | 2.129 | 0.081 | 2.48 | 13.1 |
| 3.1 | 4.33 | 4.89 | 4.56 | 0.09 | -0.33 | 0.23 | 0.08 | 0.64 | 0.27 | -0.12 | -0.03 | 0.32 | 2.145 | 0.077 | 2.43 | 13.3 |
| 3.2 | 4.39 | 4.84 | 4.58 | 0.10 | -0.33 | 0.18 | 0.08 | 0.64 | 0.25 | -0.14 | -0.06 | 0.34 | 2.148 | 0.076 | 2.45 | 13.4 |
| 3.3 | 4.44 | 4.85 | 4.66 | 0.13 | -0.32 | 0.16 | 0.07 | 0.51 | 0.20 | -0.12 | -0.07 | 0.28 | 2.157 | 0.060 | 2.00 | 13.5 |
| 3.4 | 4.53 | 5.04 | 4.79 | 0.12 | -0.34 | 0.23 | 0.05 | 0.47 | 0.23 | -0.11 | -0.07 | 0.30 | 2.188 | 0.057 | 1.98 | 13.9 |
| 3.5 | 4.61 | 5.06 | 4.79 | 0.15 | -0.32 | 0.15 | 0.06 | 0.62 | 0.31 | -0.16 | -0.10 | 0.41 | 2.197 | 0.075 | 2.66 | 14.1 |
| 3.6 | 4.67 | 4.96 | 4.77 | 0.22 | -0.29 | 0.01 | 0.05 | 0.55 | 0.24 | -0.14 | -0.08 | 0.34 | 2.192 | 0.064 | 2.35 | 14.0 |
| 3.7 | 4.77 | 5.03 | 4.87 | 0.24 | -0.30 | -0.01 | 0.04 | 0.35 | 0.15 | -0.08 | -0.05 | 0.20 | 2.212 | 0.040 | 1.50 | 14.2 |
| 3.8 | 4.88 | 5.25 | 5.02 | 0.23 | -0.33 | 0.06 | 0.03 | 0.24 | 0.09 | -0.06 | -0.02 | 0.13 | 2.247 | 0.027 | 1.03 | 14.7 |
| 3.9 | 5.01 | 5.48 | 5.19 | 0.23 | -0.37 | 0.12 | 0.02 | 0.20 | 0.07 | -0.04 | -0.01 | 0.10 | 2.286 | 0.022 | 0.85 | 15.3 |
| 4.0 | 5.16 | 5.72 | 5.38 | 0.22 | -0.42 | 0.17 | 0.02 | 0.19 | 0.07 | -0.03 | -0.01 | 0.10 | 2.328 | 0.020 | 0.82 | 15.9 |
| 4.1 | 5.36 | 6.03 | 5.62 | 0.22 | -0.48 | 0.23 | 0.04 | 0.18 | 0.07 | -0.03 | -0.03 | 0.07 | 2.381 | 0.020 | 0.84 | 16.6 |
| 4.2 | 5.58 | 6.48 | 5.93 | 0.23 | -0.54 | 0.35 | 0.09 | 0.30 | 0.13 | -0.04 | -0.06 | 0.08 | 2.449 | 0.035 | 1.51 | 17.6 |
| 4.3 | 5.83 | 6.89 | 6.26 | 0.25 | -0.59 | 0.46 | 0.19 | 0.73 | 0.36 | -0.03 | -0.12 | 0.23 | 2.517 | 0.085 | 3.68 | 18.6 |
| 4.4 | 6.10 | 7.05 | 6.47 | 0.23 | -0.66 | 0.48 | 0.35 | 1.22 | 0.64 | -0.04 | -0.17 | 0.40 | 2.562 | 0.144 | 6.42 | 19.3 |
| 4.5 | 6.35 | 6.96 | 6.63 | 0.31 | -0.71 | 0.32 | 0.63 | 1.87 | 1.08 | -0.17 | -0.36 | 0.73 | 2.589 | 0.230 | 10.50 | 20.0 |
| 4.6 | 6.49 | 6.45 | 6.38 | 0.59 | -0.55 | -0.20 | 0.91 | 1.97 | 1.28 | -0.11 | -0.44 | 0.66 | 2.553 | 0.272 | 12.67 | 19.7 |
| 4.7 | 6.70 | 6.55 | 6.63 | 0.70 | -0.63 | -0.27 | 1.22 | 1.71 | 1.14 | 0.18 | -0.35 | 0.22 | 2.588 | 0.262 | 12.48 | 20.0 |
| 4.8 | 6.78 | 6.91 | 7.04 | 0.63 | -0.77 | -0.11 | 1.68 | 1.89 | 1.53 | 0.43 | -0.61 | 0.01 | 2.648 | 0.321 | 15.61 | 20.9 |
| 4.9 | 6.70 | 7.02 | 7.09 | 0.44 | -0.59 | 0.10 | 2.08 | 2.30 | 2.03 | 0.65 | -0.88 | -0.05 | 2.664 | 0.401 | 19.92 | 21.6 |
| 5.0 | 6.59 | 7.02 | 7.01 | 0.15 | -0.34 | 0.25 | 2.38 | 2.56 | 2.37 | 0.67 | -0.99 | -0.01 | 2.661 | 0.458 | 23.20 | 21.9 |
| 5.1 | 6.48 | 7.11 | 7.04 | 0.00 | -0.03 | 0.39 | 2.63 | 2.88 | 2.60 | 0.57 | -0.95 | 0.12 | 2.670 | 0.506 | 26.13 | 22.3 |
| 5.2 | 6.42 | 7.04 | 7.11 | -0.04 | 0.12 | 0.31 | 2.82 | 3.31 | 2.98 | 0.46 | -0.75 | 0.36 | 2.679 | 0.566 | 29.85 | 22.8 |
| 5.3 | 6.44 | 6.84 | 7.06 | -0.02 | 0.18 | 0.06 | 3.15 | 3.62 | 3.36 | 0.50 | -0.58 | 0.24 | 2.679 | 0.630 | 33.84 | 23.2 |
| 5.4 | 6.19 | 6.65 | 7.00 | -0.16 | 0.18 | 0.22 | 3.53 | 3.81 | 3.75 | 0.55 | -0.40 | 0.03 | 2.663 | 0.694 | 37.97 | 23.4 |
| 5.5 | 5.97 | 6.47 | 6.94 | -0.32 | 0.00 | 0.35 | 3.65 | 3.92 | 4.05 | 0.52 | -0.20 | 0.13 | 2.645 | 0.732 | 40.78 | 23.5 |
| 5.6 | 5.85 | 6.49 | 7.04 | -0.49 | -0.29 | 0.38 | 3.83 | 3.94 | 4.60 | 0.38 | -0.36 | 0.14 | 2.658 | 0.776 | 44.03 | 23.9 |
| 5.7 | 5.78 | 6.51 | 6.68 | -0.52 | -0.13 | 0.44 | 3.96 | 4.17 | 5.35 | 0.21 | -0.62 | 0.14 | 2.654 | 0.847 | 48.91 | 24.5 |
| 5.8 | 5.75 | 6.52 | 6.13 | -0.56 | 0.03 | 0.58 | 4.34 | 4.30 | 5.76 | 0.11 | -0.49 | 0.16 | 2.638 | 0.910 | 53.49 | 25.0 |
| 5.9 | 5.41 | 6.66 | 5.70 | -0.62 | -0.06 | 0.68 | 4.65 | 4.44 | 6.05 | -0.03 | -0.40 | 0.27 | 2.618 | 0.964 | 57.64 | 25.3 |
| 6.0 | 5.17 | 6.94 | 5.10 | -0.71 | -0.13 | 0.81 | 4.74 | 4.81 | 6.37 | -0.28 | -0.40 | 0.39 | 2.603 | 1.019 | 61.99 | 25.8 |
| 6.1 | 5.14 | 7.11 | 4.61 | -0.57 | -0.37 | 0.98 | 4.99 | 5.35 | 6.40 | -0.66 | -0.46 | 0.51 | 2.602 | 1.072 | 66.27 | 26.4 |
| 6.2 | 4.78 | 7.37 | 4.19 | -0.24 | -0.39 | 1.21 | 5.50 | 6.01 | 6.57 | -0.90 | -0.95 | 0.99 | 2.605 | 1.157 | 72.71 | 27.2 |
| 6.3 | 4.23 | 7.50 | 3.60 | 0.23 | 0.05 | 0.94 | 5.65 | 7.29 | 6.77 | -0.97 | -1.16 | 1.61 | 2.592 | 1.268 | 80.94 | 28.2 |
| 6.4 | 3.81 | 6.79 | 2.86 | 0.62 | 0.34 | 0.45 | 5.76 | 8.81 | 6.71 | -0.65 | -1.11 | 1.93 | 2.538 | 1.397 | 90.65 | 29.4 |
| 6.5 | 3.24 | 5.31 | 2.27 | 0.59 | 0.67 | -0.18 | 5.83 | 10.10 | 6.36 | -0.37 | -1.02 | 2.11 | 2.435 | 1.525 | 100.48 | 30.3 |
| 6.6 | 2.70 | 2.99 | 2.00 | 0.67 | 0.91 | -0.94 | 5.58 | 10.39 | 5.96 | -0.29 | -0.73 | 1.79 | 2.270 | 1.610 | 107.72 | 30.8 |
| 6.7 | 2.53 | 1.42 | 1.86 | 0.69 | 0.98 | -1.06 | 5.23 | 9.15 | 5.84 | -0.07 | -0.38 | 1.12 | 2.115 | 1.593 | 108.17 | 30.6 |
| 6.8 | 2.44 | 1.01 | 1.45 | 0.62 | 0.82 | -0.93 | 5.19 | 8.31 | 5.75 | 0.02 | -0.11 | 0.89 | 2.032 | 1.579 | 108.85 | 30.3 |
| 6.9 | 2.30 | 0.57 | 1.16 | 0.62 | 0.73 | -0.93 | 5.18 | 7.62 | 5.43 | 0.04 | -0.03 | 0.72 | 1.945 | 1.562 | 109.25 | 30.1 |
| 7.0 | 2.06 | 0.66 | 1.04 | 0.71 | 0.65 | -0.75 | 5.32 | 7.10 | 5.23 | 0.10 | 0.11 | 0.52 | 1.906 | 1.543 | 109.48 | 29.8 |
| 7.1 | 1.69 | 0.49 | 0.71 | 0.88 | 0.50 | -0.61 | 5.42 | 7.45 | 5.21 | 0.27 | 0.19 | 0.76 | 1.880 | 1.604 | 115.40 | 30.7 |
| 7.2 | 1.02 | -0.60 | 0.23 | 0.88 | 0.43 | -0.99 | 5.53 | 7.24 | 4.88 | 0.76 | 0.20 | 0.86 | 1.748 | 1.684 | 122.86 | 32.5 |
| 7.3 | 0.19 | -1.10 | -0.05 | 0.38 | 0.29 | -1.24 | 5.00 | 6.49 | 4.38 | 1.10 | 0.32 | 0.51 | 1.578 | 1.676 | 124.02 | 33.0 |
| 7.4 | -0.01 | -1.54 | -0.06 | -0.13 | 0.07 | -1.18 | 4.23 | 5.91 | 3.88 | 0.88 | 0.19 | 0.17 | 1.443 | 1.618 | 121.39 | 32.2 |
| 7.5 | -0.06 | -1.85 | -0.09 | -0.18 | 0.13 | -1.01 | 3.78 | 5.07 | 3.63 | 0.53 | 0.05 | -0.04 | 1.331 | 1.562 | 118.77 | 32.1 |
| 7.6 | -0.14 | -1.80 | -0.25 | -0.05 | 0.17 | -0.86 | 3.25 | 4.21 | 3.22 | 0.42 | 0.07 | -0.06 | 1.205 | 1.478 | 113.84 | 31.4 |
| 7.7 | -0.02 | -1.53 | -0.18 | -0.03 | 0.18 | -0.83 | 2.77 | 3.68 | 2.69 | 0.50 | 0.09 | -0.12 | 1.124 | 1.356 | 105.82 | 29.1 |
| 7.8 | 0.13 | -1.40 | 0.03 | -0.11 | 0.15 | -0.74 | 2.37 | 3.27 | 2.30 | 0.51 | 0.12 | -0.22 | 1.065 | 1.244 | 98.37 | 26.7 |
| 7.9 | 0.40 | -1.25 | 0.29 | -0.20 | 0.15 | -0.62 | 2.01 | 2.87 | 1.99 | 0.52 | 0.12 | -0.28 | 1.026 | 1.115 | 89.25 | 23.3 |
| 8.0 | 0.68 | -1.04 | 0.59 | -0.35 | 0.15 | -0.50 | 1.80 | 2.39 | 1.79 | 0.44 | 0.20 | -0.26 | 1.017 | 0.980 | 79.46 | 20.1 |
| 8.1 | 0.94 | -0.63 | 0.84 | -0.39 | 0.07 | -0.46 | 1.62 | 2.09 | 1.70 | 0.27 | 0.26 | -0.23 | 1.055 | 0.854 | 70.12 | 16.8 |
| 8.2 | 1.27 | -0.36 | 1.06 | -0.33 | -0.01 | -0.44 | 1.49 | 1.98 | 1.59 | 0.15 | 0.27 | -0.23 | 1.110 | 0.759 | 63.12 | 14.4 |
| 8.3 | 1.61 | -0.14 | 1.34 | -0.26 | -0.09 | -0.42 | 1.50 | 1.83 | 1.51 | 0.11 | 0.27 | -0.27 | 1.183 | 0.682 | 57.39 | 12.7 |
| 8.4 | 1.90 | 0.06 | 1.59 | -0.22 | -0.18 | -0.34 | 1.59 | 1.72 | 1.55 | 0.10 | 0.24 | -0.33 | 1.262 | 0.641 | 54.60 | 11.6 |
| 8.5 | 2.12 | 0.27 | 1.79 | -0.22 | -0.17 | -0.23 | 1.83 | 1.59 | 1.59 | 0.10 | 0.21 | -0.32 | 1.335 | 0.625 | 53.81 | 10.8 |
| 8.6 | 2.09 | 0.54 | 2.02 | -0.25 | -0.22 | -0.17 | 2.02 | 1.49 | 1.66 | 0.04 | 0.32 | -0.28 | 1.390 | 0.620 | 54.08 | 10.3 |
| 8.7 | 2.09 | 0.80 | 2.17 | -0.18 | -0.42 | -0.09 | 2.05 | 1.51 | 1.84 | -0.04 | 0.37 | -0.30 | 1.441 | 0.625 | 55.12 | 10.3 |
| 8.8 | 2.17 | 0.97 | 2.33 | -0.09 | -0.73 | 0.07 | 2.06 | 1.54 | 1.87 | -0.02 | 0.29 | -0.19 | 1.484 | 0.614 | 54.80 | 10.5 |
| 8.9 | 2.35 | 1.14 | 2.65 | -0.07 | -0.88 | 0.06 | 2.19 | 1.58 | 2.21 | 0.01 | -0.11 | 0.01 | 1.565 | 0.637 | 57.48 | 11.1 |
| 9.0 | 2.38 | 1.32 | 2.53 | -0.05 | -0.63 | -0.08 | 2.44 | 1.57 | 2.70 | 0.04 | -0.31 | 0.10 | 1.602 | 0.698 | 63.68 | 11.8 |
| 9.1 | 2.29 | 1.62 | 2.20 | -0.08 | -0.66 | -0.16 | 2.67 | 1.69 | 2.83 | 0.05 | -0.12 | -0.01 | 1.610 | 0.744 | 68.66 | 12.7 |
| 9.2 | 2.24 | 1.85 | 2.29 | -0.18 | -1.12 | 0.07 | 2.71 | 2.00 | 2.73 | -0.03 | -0.26 | -0.02 | 1.642 | 0.755 | 70.38 | 13.7 |
| 9.3 | 2.35 | 1.81 | 2.48 | 0.03 | -1.32 | 0.04 | 3.15 | 2.60 | 3.35 | -0.37 | -1.00 | 0.55 | 1.728 | 0.878 | 82.73 | 15.9 |
| 9.4 | 1.80 | 1.18 | 1.80 | 0.68 | -0.92 | -0.87 | 3.67 | 2.77 | 3.94 | -0.01 | -1.67 | 0.45 | 1.644 | 1.052 | 100.25 | 18.7 |
| 9.5 | 0.81 | 0.90 | 0.73 | 0.26 | 0.01 | -0.69 | 3.84 | 2.64 | 4.16 | 0.79 | -2.29 | -0.51 | 1.492 | 1.188 | 114.42 | 20.1 |
| 9.6 | -0.11 | 0.51 | -0.30 | -0.39 | 1.18 | -0.04 | 2.75 | 2.35 | 3.01 | 0.47 | -1.53 | -0.33 | 1.169 | 1.155 | 112.39 | 20.6 |
| 9.7 | 0.28 | 0.51 | 0.02 | -0.27 | 1.06 | -0.14 | 1.78 | 1.86 | 1.98 | 0.09 | -0.70 | -0.03 | 1.038 | 0.900 | 88.50 | 17.5 |
| 9.8 | 0.76 | 0.71 | 0.51 | -0.12 | 0.81 | -0.23 | 1.45 | 1.52 | 1.54 | 0.11 | -0.43 | -0.10 | 1.072 | 0.701 | 69.64 | 12.4 |
| 9.9 | 1.07 | 0.99 | 0.87 | -0.14 | 0.69 | -0.17 | 1.35 | 1.33 | 1.41 | 0.14 | -0.36 | -0.13 | 1.153 | 0.591 | 59.34 | 9.1 |
| 10.0 | 1.35 | 1.27 | 1.14 | -0.14 | 0.65 | -0.16 | 1.25 | 1.28 | 1.27 | 0.11 | -0.24 | -0.08 | 1.231 | 0.513 | 52.04 | 7.4 |
| 10.1 | 1.58 | 1.53 | 1.46 | -0.11 | 0.56 | -0.19 | 1.27 | 1.33 | 1.22 | 0.11 | -0.16 | -0.06 | 1.325 | 0.481 | 49.20 | 6.7 |
| 10.2 | 1.73 | 1.64 | 1.73 | -0.12 | 0.48 | -0.24 | 1.24 | 1.42 | 1.27 | 0.13 | -0.10 | -0.10 | 1.387 | 0.472 | 48.75 | 6.7 |
| 10.3 | 1.97 | 1.80 | 1.94 | -0.15 | 0.40 | -0.21 | 1.24 | 1.42 | 1.37 | 0.10 | -0.09 | -0.20 | 1.454 | 0.462 | 48.20 | 6.9 |
| 10.4 | 2.12 | 1.99 | 2.09 | -0.12 | 0.36 | -0.10 | 1.30 | 1.56 | 1.45 | 0.05 | -0.08 | -0.21 | 1.514 | 0.475 | 50.11 | 7.6 |
| 10.5 | 2.29 | 2.00 | 2.24 | -0.06 | 0.28 | -0.05 | 1.34 | 1.70 | 1.57 | 0.07 | -0.09 | -0.15 | 1.556 | 0.494 | 52.52 | 8.3 |
| 10.6 | 2.46 | 2.10 | 2.35 | -0.07 | 0.28 | -0.04 | 1.40 | 1.73 | 1.67 | 0.12 | -0.13 | -0.10 | 1.599 | 0.501 | 53.79 | 8.9 |
| 10.7 | 2.67 | 2.17 | 2.48 | -0.09 | 0.28 | -0.07 | 1.49 | 1.89 | 1.84 | 0.12 | -0.10 | -0.07 | 1.650 | 0.528 | 57.25 | 9.8 |
| 10.8 | 2.90 | 2.17 | 2.52 | -0.08 | 0.19 | -0.09 | 1.66 | 1.93 | 1.99 | 0.15 | -0.08 | -0.07 | 1.684 | 0.552 | 60.47 | 10.5 |
| 10.9 | 3.05 | 2.31 | 2.62 | -0.12 | 0.10 | -0.08 | 1.98 | 2.02 | 2.18 | 0.22 | -0.24 | -0.11 | 1.736 | 0.593 | 65.56 | 11.5 |
| 11.0 | 3.04 | 2.35 | 2.53 | -0.25 | 0.28 | 0.01 | 2.27 | 2.20 | 2.43 | 0.19 | -0.36 | -0.09 | 1.753 | 0.657 | 73.24 | 12.7 |
| 11.1 | 2.95 | 2.36 | 2.38 | -0.27 | 0.39 | 0.00 | 2.51 | 2.35 | 2.48 | 0.07 | -0.26 | 0.01 | 1.748 | 0.699 | 78.68 | 13.3 |
| 11.2 | 2.89 | 2.35 | 2.42 | -0.21 | 0.38 | -0.06 | 2.68 | 2.49 | 2.45 | 0.01 | -0.18 | 0.03 | 1.754 | 0.724 | 82.17 | 13.6 |
| 11.3 | 2.74 | 2.33 | 2.50 | -0.12 | 0.38 | -0.07 | 2.86 | 2.61 | 2.61 | 0.01 | -0.15 | 0.04 | 1.763 | 0.764 | 87.50 | 14.3 |
| 11.4 | 2.66 | 2.31 | 2.42 | -0.12 | 0.35 | -0.13 | 2.87 | 2.81 | 2.78 | 0.12 | -0.13 | 0.09 | 1.761 | 0.800 | 92.48 | 14.9 |
| 11.5 | 2.69 | 2.15 | 2.38 | -0.21 | 0.32 | -0.22 | 3.01 | 2.96 | 2.82 | 0.11 | -0.17 | 0.04 | 1.760 | 0.833 | 97.06 | 15.5 |
| 11.6 | 2.57 | 2.04 | 2.40 | -0.25 | 0.40 | -0.23 | 3.25 | 2.97 | 2.96 | 0.11 | -0.23 | -0.03 | 1.759 | 0.870 | 102.29 | 16.2 |
| 11.7 | 2.36 | 2.03 | 2.35 | -0.32 | 0.53 | -0.22 | 3.32 | 3.07 | 3.15 | 0.05 | -0.17 | -0.09 | 1.752 | 0.907 | 107.57 | 16.8 |
| 11.8 | 2.28 | 1.88 | 2.19 | -0.32 | 0.55 | -0.15 | 3.36 | 3.23 | 3.36 | -0.06 | 0.01 | -0.13 | 1.739 | 0.953 | 114.03 | 17.6 |
| 11.9 | 2.16 | 1.71 | 1.97 | -0.25 | 0.44 | -0.12 | 3.43 | 3.20 | 3.41 | -0.14 | 0.05 | -0.05 | 1.705 | 0.981 | 118.35 | 17.8 |
| 12.0 | 2.06 | 1.70 | 1.83 | -0.18 | 0.44 | -0.18 | 3.51 | 3.20 | 3.45 | -0.14 | 0.06 | -0.07 | 1.692 | 1.001 | 121.75 | 18.1 |
| 12.5 | 1.24 | 0.96 | 1.26 | -0.09 | 0.35 | -0.06 | 3.63 | 3.44 | 3.55 | -0.07 | 0.22 | -0.12 | 1.562 | 1.134 | 143.62 | 20.5 |
| 13.0 | 0.93 | 0.60 | 1.00 | -0.03 | 0.09 | -0.03 | 3.44 | 3.18 | 3.29 | -0.11 | 0.06 | -0.14 | 1.458 | 1.132 | 149.15 | 20.4 |
| 13.5 | 0.64 | 0.35 | 0.63 | 0.01 | 0.16 | -0.04 | 3.39 | 2.98 | 3.30 | -0.02 | 0.10 | -0.03 | 1.380 | 1.168 | 159.82 | 21.5 |
| 14.0 | 0.22 | 0.10 | -0.01 | -0.10 | 0.21 | -0.08 | 3.19 | 2.95 | 3.05 | -0.02 | 0.08 | -0.10 | 1.259 | 1.217 | 172.65 | 23.6 |
| 14.5 | -0.34 | -0.13 | -0.18 | -0.07 | 0.20 | -0.06 | 2.84 | 2.64 | 2.80 | -0.04 | 0.11 | -0.31 | 1.130 | 1.221 | 179.46 | 25.2 |
| 15.0 | -0.38 | -0.19 | -0.43 | -0.08 | 0.16 | 0.20 | 2.45 | 2.49 | 2.38 | -0.04 | 0.19 | -0.13 | 1.032 | 1.183 | 179.81 | 25.5 |
| 15.5 | -0.54 | -0.47 | -0.60 | 0.06 | 0.03 | 0.07 | 2.16 | 2.09 | 2.07 | -0.05 | 0.13 | 0.05 | 0.906 | 1.164 | 182.90 | 27.4 |
| 16.0 | -0.56 | -0.49 | -0.41 | -0.05 | 0.06 | 0.01 | 1.82 | 1.85 | 1.76 | 0.01 | 0.14 | 0.01 | 0.833 | 1.086 | 176.17 | 26.7 |
| 16.5 | -0.42 | -0.42 | -0.43 | 0.03 | 0.05 | 0.08 | 1.61 | 1.67 | 1.60 | -0.03 | 0.12 | -0.02 | 0.793 | 1.024 | 171.32 | 25.7 |
| 17.0 | -0.41 | -0.44 | -0.42 | -0.05 | -0.01 | 0.05 | 1.42 | 1.41 | 1.40 | 0.00 | 0.12 | 0.06 | 0.724 | 0.973 | 167.72 | 26.2 |
| 17.5 | -0.30 | -0.38 | -0.35 | -0.02 | -0.01 | -0.01 | 1.25 | 1.21 | 1.23 | -0.03 | 0.07 | 0.00 | 0.683 | 0.901 | 159.79 | 25.0 |
| 18.0 | -0.27 | -0.34 | -0.30 | -0.02 | 0.02 | 0.00 | 1.12 | 1.08 | 1.10 | -0.04 | 0.07 | -0.02 | 0.648 | 0.850 | 155.04 | 24.7 |
| 18.5 | -0.22 | -0.25 | -0.20 | -0.01 | -0.01 | -0.03 | 1.00 | 0.97 | 0.99 | -0.02 | 0.07 | -0.01 | 0.627 | 0.787 | 147.65 | 23.3 |
| 19.0 | -0.19 | -0.18 | -0.20 | 0.01 | -0.01 | -0.01 | 1.00 | 0.93 | 0.92 | -0.01 | 0.07 | -0.02 | 0.624 | 0.760 | 146.29 | 22.4 |
| 19.5 | -0.14 | -0.17 | -0.13 | -0.01 | -0.03 | 0.02 | 0.85 | 0.82 | 0.84 | -0.01 | 0.05 | -0.02 | 0.594 | 0.706 | 139.62 | 21.8 |
| 20.0 | -0.13 | -0.14 | -0.10 | -0.02 | -0.02 | -0.01 | 0.81 | 0.76 | 0.78 | 0.00 | 0.05 | -0.01 | 0.577 | 0.677 | 137.22 | 21.6 |
| 20.5 | -0.08 | -0.12 | -0.10 | -0.02 | -0.04 | 0.01 | 0.71 | 0.69 | 0.69 | -0.01 | 0.05 | -0.02 | 0.549 | 0.634 | 131.82 | 21.6 |
| 21.0 | -0.06 | -0.06 | -0.05 | -0.01 | -0.04 | -0.01 | 0.64 | 0.62 | 0.64 | -0.01 | 0.04 | 0.01 | 0.537 | 0.587 | 125.04 | 20.6 |
| 21.5 | -0.03 | -0.04 | -0.01 | -0.01 | -0.02 | 0.00 | 0.56 | 0.53 | 0.56 | -0.01 | 0.01 | -0.01 | 0.515 | 0.538 | 117.22 | 20.3 |
| 22.0 | 0.02 | 0.01 | 0.03 | -0.01 | -0.03 | -0.01 | 0.51 | 0.48 | 0.48 | -0.01 | 0.01 | 0.00 | 0.505 | 0.484 | 108.03 | 19.2 |
| 22.5 | 0.06 | 0.05 | 0.10 | -0.01 | -0.02 | 0.00 | 0.47 | 0.43 | 0.46 | -0.02 | 0.02 | 0.00 | 0.516 | 0.439 | 100.15 | 17.2 |
| 23.0 | 0.12 | 0.11 | 0.13 | -0.01 | -0.01 | -0.02 | 0.42 | 0.38 | 0.44 | -0.02 | 0.01 | -0.01 | 0.523 | 0.394 | 91.81 | 15.5 |
| 23.5 | 0.16 | 0.14 | 0.16 | 0.00 | -0.01 | -0.01 | 0.38 | 0.34 | 0.38 | -0.03 | 0.01 | -0.01 | 0.526 | 0.351 | 83.56 | 14.2 |
| 24.0 | 0.18 | 0.20 | 0.19 | 0.01 | -0.01 | 0.00 | 0.36 | 0.31 | 0.35 | -0.02 | 0.02 | -0.01 | 0.536 | 0.317 | 77.02 | 12.8 |
| 24.5 | 0.22 | 0.23 | 0.23 | 0.01 | -0.01 | 0.00 | 0.32 | 0.29 | 0.32 | -0.02 | 0.01 | -0.01 | 0.550 | 0.281 | 69.68 | 11.3 |
| 25.0 | 0.25 | 0.26 | 0.26 | 0.00 | -0.02 | 0.00 | 0.29 | 0.27 | 0.30 | -0.02 | 0.00 | -0.01 | 0.567 | 0.253 | 64.11 | 10.0 |

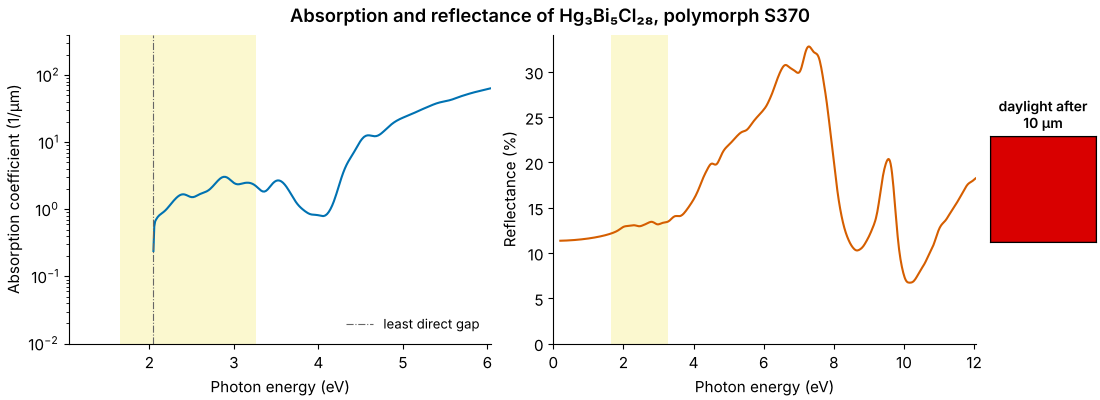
The absorption coefficient of the mean permittivity (left), and the reflectance face on as a mean over polarisations, smoothed by 0.05 eV (middle), moved up by 0.99 eV to HSE06's gap. Yellow marks the visible range. The square is the colour of daylight after 10 µm of the crystal, with no loss to reflection.

Daylight that has passed 10 µm of the crystal has the CIELAB coordinates L* 41, a* 84, b* 70, which is red. With no shift it has L* 0, a* 0, b* -1, which is black. Daylight and the eye are the CIE's standards, D65 and the observer of 1931.

These are the most prominent peaks of the mean ε₂ between bands below 12 eV, after smoothing by 0.1 eV. The shares are those of the transitions within 0.25 eV of each, by the shells on which they start and end.

| Energy (eV) | ε₂ | Largest shares |
| --- | --- | --- |
| 2.88 | 0.39 | Cl p → Cl p 85% |
| 6.52 | 7.23 | Cl p → Bi p 47% and Cl p → Cl p 27% |
| 9.44 | 3.29 | Cl p → Hg p 29%, Cl p → Cl p 21% and Hg d → Cl p 19% |

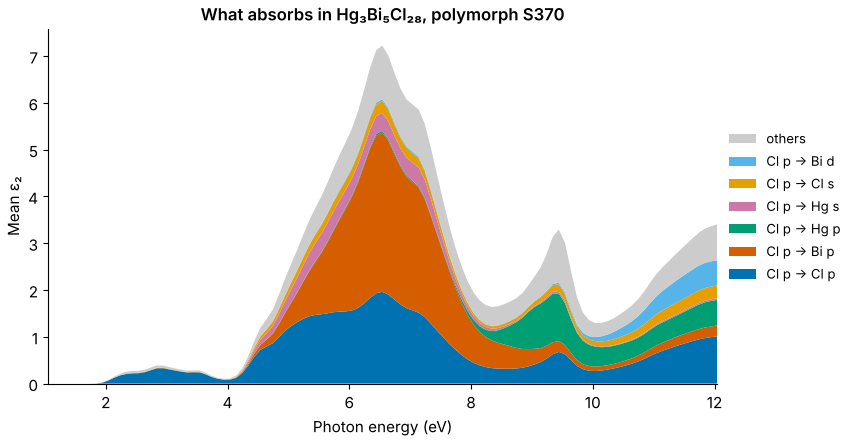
The mean ε₂, moved up by 0.99 eV to HSE06's gap, smoothed by 0.1 eV and split by the shells on which its transitions start and end. The shares are those at the coarser mesh's points, by the states' weights in the atoms' spheres.

#### Energy loss and films

A fast electron loses energy in proportion to −Im(1/ε), which peaks at a plasmon, where ε₁ passes through zero. A peak at which ε₁ stays far from zero comes from transitions between bands, and the main plasmon can lie above the range shown. Local fields, which are left out, move such peaks, and transitions above 30 eV count here only by their static part. The curve is highest near the end of its range, and isn't reliable there, since local fields can damp such a rise strongly and the calculated bands are running out.

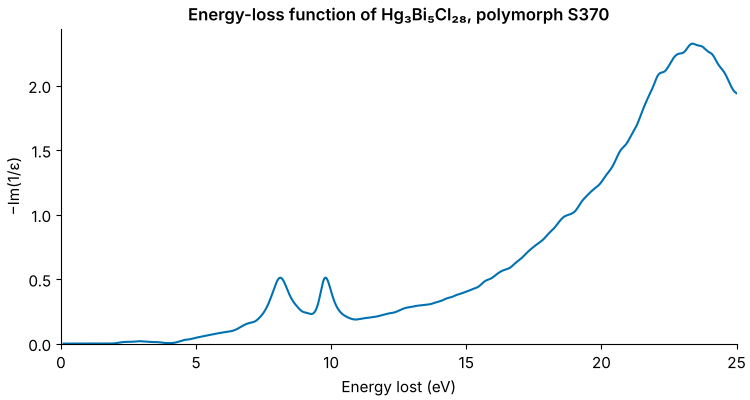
The loss function of the mean permittivity, as fast electrons would see it at small angles, moved up by 0.99 eV to HSE06's gap, smoothed by 0.1 eV.

| Peak (eV) | −Im(1/ε) | ε₁ there | ε₂ there |
| --- | --- | --- | --- |
| 8.12 | 0.51 | 0.44 | 1.78 |
| 9.80 | 0.51 | 0.66 | 1.50 |
| 23.36 | 2.32 | 0.14 | 0.38 |

A free-standing film of thickness d passes the share |(1 − r²) e^(iδ) / (1 − r² e^(2iδ))|² of the light, with r = (√ε − 1)/(√ε + 1) and δ = 2π √ε d/λ. The table gives it in %, for the mean permittivity.

| Wavelength (nm) | 50 nm | 200 nm | 1000 nm |
| --- | --- | --- | --- |
| 193 | 0.6 | 0.0 | 0.0 |
| 248 | 21.8 | 0.6 | 0.0 |
| 355 | 54.8 | 37.3 | 5.3 |
| 405 | 54.0 | 52.7 | 6.9 |
| 486 | 56.1 | 55.8 | 15.9 |
| 589 | 61.4 | 52.8 | 34.7 |
| 656 | 67.9 | 71.5 | 61.9 |
| 1064 | 83.8 | 78.9 | 87.5 |
| 1550 | 91.4 | 63.0 | 66.1 |
| 2500 | 96.4 | 70.4 | 66.3 |

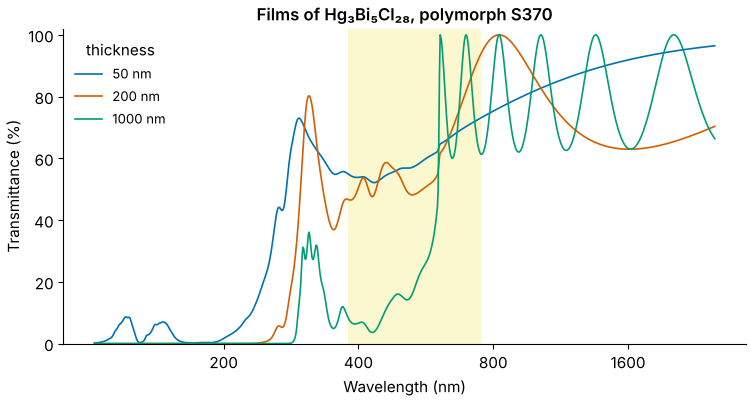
The transmittance of free-standing films of fine grains, with their interference fringes, moved up by 0.99 eV to HSE06's gap. Yellow marks the visible range.

#### Refractive index

Under the gap the principal indices are the roots of the tensor's eigenvalues, and the birefringence is the greatest less the least. The lattice's part, which lowers the index in the infrared, is left out.

| Wavelength (nm) | Least | Middle | Greatest | Mean | Birefringence |
| --- | --- | --- | --- | --- | --- |
| 656 | 1.979 | 2.080 | 2.243 | 2.101 | 0.264 |
| 1064 | 1.936 | 2.032 | 2.152 | 2.040 | 0.216 |
| 1550 | 1.926 | 2.021 | 2.133 | 2.027 | 0.208 |
| 2500 | 1.921 | 2.015 | 2.124 | 2.020 | 0.204 |
| 5000 | 1.918 | 2.012 | 2.120 | 2.017 | 0.202 |

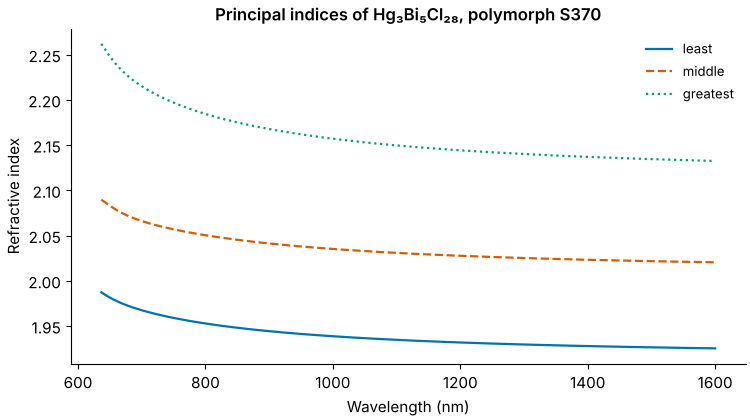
The three principal refractive indices where the crystal doesn't absorb by direct transitions, moved up by 0.99 eV to HSE06's gap. The lattice's part is left out.

Up to 1.54 eV the mean permittivity fits Sellmeier's form n² = 3.1452 + 0.9252 λ²/(λ² − 0.10995), with λ in µm, and misses by 1.7e-04 as a root mean square. From it come the group index, n − λ dn/dλ, and the dispersion of the group velocity, λ³/(2πc²) d²n/dλ². The lattice's part, which turns the dispersion negative in the infrared, is left out.

| Wavelength (nm) | Index | Group index | Dispersion (fs²/mm) |
| --- | --- | --- | --- |
| 1064 | 2.042 | 2.096 | 346 |
| 1550 | 2.028 | 2.051 | 200 |
| 2500 | 2.022 | 2.030 | 113 |

#### As a solar absorber

A film of thickness d with a mirror behind it absorbs the share 1 − exp(−2αd) of each energy in the standard spectrum AM1.5G (ASTM G173, 1000 W/m²), which gives its short-circuit current J. Its dark current is taken as the emission of a perfect absorber with its gap of 2.0234 eV, without spin–orbit coupling, at 300 K: J₀ = 2πq (kT)³ (x² + 2x + 2) exp(−x)/(h³c²) = 1.75e-28 mA/cm², with q the electron's charge and x the gap over kT. So a weak edge lowers the current, and isn't allowed to raise the open-circuit voltage, V = kT ln(J/J₀ + 1)/q. The efficiency is the greatest power on the diode's curve, J × V × the fill factor, over the sunlight's. All the sunlight above the gap would give 14.1 mA/cm² and 22.3%, which is Shockley and Queisser's limit. Defects, reflection and transport are left out.

| Thickness (nm) | J (mA/cm²) | Share of the light above the gap (%) | V (V) | Fill factor | Efficiency (%) |
| --- | --- | --- | --- | --- | --- |
| 50 | 2.00 | 14 | 1.670 | 0.921 | 3.1 |
| 100 | 3.66 | 26 | 1.686 | 0.922 | 5.7 |
| 200 | 6.22 | 44 | 1.699 | 0.922 | 9.7 |
| 500 | 10.30 | 73 | 1.713 | 0.923 | 16.3 |
| 1000 | 12.50 | 89 | 1.718 | 0.923 | 19.8 |
| 2000 | 13.36 | 95 | 1.719 | 0.923 | 21.2 |
| 5000 | 13.53 | 96 | 1.720 | 0.923 | 21.5 |

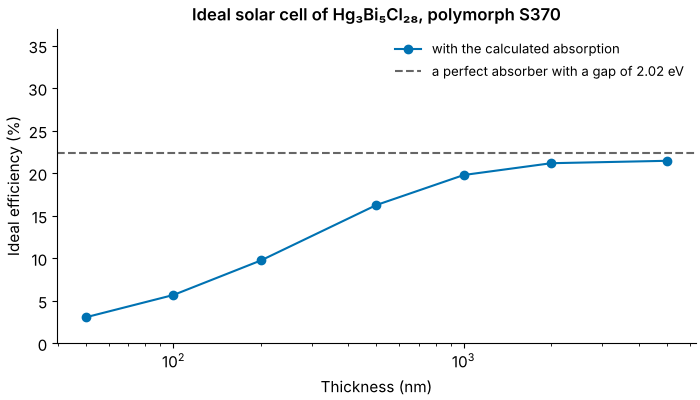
An ideal solar cell's efficiency against the film's thickness, with two passes of the light and a perfect absorber's dark current.

#### Error bars

Each value was found again from the coarser mesh's spectrum, and with the gap raised by its own error bar. Its error bar is the root of the sum of the two changes' squares. That covers the sampling of the Brillouin zone alone. The last column has each value with r²SCAN+rVV10's own gap, and so shows how much it hangs on the functional. Neither covers excitons, local fields or the lattice's motion.

|  | Finer mesh | Coarser mesh | Gap raised by its error bar | ± | With no shift |
| --- | --- | --- | --- | --- | --- |
| Mean electronic permittivity after the shift | 4.070 | 4.062 | 4.068 | 0.008 | 4.559 |
| Least principal permittivity | 3.676 | 3.674 | 3.675 | 0.003 | 4.060 |
| Greatest principal permittivity | 4.488 | 4.475 | 4.485 | 0.013 | 5.117 |
| Mean index at 1064 nm | 2.0401 | 2.0382 | 2.0395 | 0.0020 | – |
| Birefringence at 1064 nm without local fields | 0.2160 | 0.2139 | 0.2158 | 0.0022 | – |
| Energy at which absorption first reaches 1 per µm (eV) | 2.202 | 2.247 | 2.206 | 0.046 | 1.598 |
| Absorption 0.5 eV above the least direct gap (1/µm) | 1.57 | 1.63 | 1.57 | 0.07 | 0.93 |
| Absorption 1 eV above the least direct gap (1/µm) | 2.36 | 2.77 | 2.37 | 0.40 | 1.55 |
| Ideal solar efficiency of a 500 nm film (%) | 16.27 | 16.23 | 16.24 | 0.05 | 19.56 |
| Ideal solar efficiency of a 2 µm film (%) | 21.18 | 21.12 | 21.14 | 0.07 | 29.60 |
| Solar limit of a perfect absorber with the same gap (%) | 22.33 | 22.33 | 22.22 | 0.11 | 31.75 |
| Reflectance at 589 nm (%) | 12.97 | 12.90 | 12.97 | 0.07 | 14.10 |

The error bar of HSE06's gaps is the 0.0052 eV between its two meshes, and covers the mesh alone.

#### Limits

The shift rests on HSE06. Another hybrid can give another gap, which the error bars don't cover.

Local fields differ between the axes, so they can change the birefringence by far more than its error bar here. A self-consistent response to a field includes them, and this spectrum doesn't.

Gaussians at a few k-points give the absorption just above the edge as separate bumps, and what they spill under the least direct gap is cut from ε₂ but kept in ε₁. So the onset and any thin film's efficiency are rough.

Transitions within an open shell (d–d or f–f), which are weak but can set a crystal's colour, aren't described by independent electrons. Nor are the multiplets and the pull of a hole left in such a shell, so an edge that starts on one is rough.



Further known sources of error: the limited number of empty bands.

## Valence photoemission of Hg3Bi5Cl28, polymorph S370

An X-ray ejects a valence electron from close to a nucleus, where its orbital is much as in the free atom. So the spectrum is the density of filled states, with each element's s, p, d and f parts weighted by that atomic shell's cross-section: I(E) = Σ (σ/s) × D(E), with s the share that is explained below. The weights fall at different rates as the photons harden, so two photon energies tell the orbitals apart.

The states are from r²SCAN, at a cutoff of 500 eV, on the structure that r²SCAN+rVV10 relaxed, and are repeated in LAK, a meta-GGA of another design, for an error bar. Their energies are Kohn–Sham levels, which put localised bands at too small a binding energy. Spin–orbit splitting, satellites, lifetimes and the angle of emission are left out. Spectra are broadened to 0.6 eV at half height.

A cross-section is for a whole electron, while D(E) counts only the part of each state that lies inside the atoms' spheres. So each cross-section is divided by the share of the free atom's orbital that lies inside the same sphere. That is rough where the share is small, as for a cation's empty outer shells.

Nothing bound by more than 34 eV is shown.

Polymorph S370 has the space group P1 and 36 atoms in its cell.

Spins in S370 are parallel (ferromagnetic), as relaxed, which need not be the lowest order. No phase here has a Hubbard U.

For reference, BiCl3, HgCl2 and Cl2 are relaxed in the same way and put through the same calculation. They made up the lowest mixture of competing phases at 0 K in the learned potential of the structure search. DFT may favour another mixture, so a sample that split could hold other phases, with other spectra.

The cross-sections are calculated for free atoms in their ground configurations, in the Hartree–Fock–Slater model, without relativity. For each electron of a shell l they are σ = (4π²αω/3)[l R(l − 1)² + (l + 1) R(l + 1)²]/(2l + 1), with R the radial dipole integral to the continuum. Each orbital is given the cross-section of the element's outermost shell of that kind. Where the filled s or p shell beneath is in the valence too, states within 6 eV of that deep band's peak are given the deep shell's cross-section instead. A d or f part with no such shell in the valence is mostly the neighbours' tails, and gets no weight.

| Shell | Level in the free atom (eV) | Barns per electron at 1.5 keV | Barns per electron at 6 keV | Radius set for the sphere (Å) | Share inside it |
| --- | --- | --- | --- | --- | --- |
| Cl 3s | -24.7 | 1230 | 44.4 | 1.1 | 0.851 |
| Cl 3p | -12.3 | 378 | 3.89 | 1.1 | 0.719 |
| Hg 6s | -7.7 | 355 | 27.6 | 1.32 | 0.361 |
| Hg 6p | -3.6 | 130 | 9.32 | 1.32 | 0.107 |
| Hg 5d | -17.3 | 2990 | 113 | 1.32 | 0.955 |
| Bi 6s | -14.2 | 660 | 51.4 | 1.45 | 0.723 |
| Bi 6p | -7.0 | 434 | 31.8 | 1.45 | 0.48 |
| Bi 5d | -37.7 | 4270 | 174 | 1.45 | 0.995 |

### Hg3Bi5Cl28, polymorph S370

In r²SCAN, on a 3×3×3 mesh, the highest filled level is at 0.3835 eV. The settings and the last cycles are below, and then, as a sample of VASP's projections, those of the highest filled band of spin up at the first k-point. The atoms are 28 Cl, 3 Hg, 5 Bi, in that order.

```
ENCUT = 500
ISMEAR = 0
SIGMA = 0.03
ISPIN = 2
METAGGA = R2SCAN
LORBIT = 1
RWIGS = 1.1 1.32 1.45

       N       E                     dE             d eps       ncg     rms          rms(c)
DAV:  15    -0.637815562485E+03   -0.12763E-03   -0.12878E-03 13928   0.113E-01    0.113E-01
DAV:  16    -0.637815594261E+03   -0.31777E-04   -0.17859E-04 11464   0.526E-02
   1 F= -.63781559E+03 E0= -.63781559E+03  d E =-.748343E-43  mag=     1.0001

band   171 # energy    0.36267257 # occ.  1.00000000
ion      s     py     pz     px    dxy    dyz    dz2    dxz  x2-y2  fy3x2   fxyz   fyz2    fz3   fxz2   fzx2    fx3    tot
    1  0.000  0.008  0.001  0.003  0.000  0.000  0.000  0.000  0.000  0.000  0.000  0.000  0.000  0.000  0.000  0.000  0.011
    2  0.000  0.000  0.001  0.000  0.000  0.000  0.000  0.000  0.000  0.000  0.000  0.000  0.000  0.000  0.000  0.000  0.001
    3  0.000  0.001  0.002  0.000  0.000  0.000  0.000  0.000  0.000  0.000  0.000  0.000  0.000  0.000  0.000  0.000  0.003
    4  0.000  0.000  0.003  0.000  0.000  0.000  0.000  0.000  0.000  0.000  0.000  0.000  0.000  0.000  0.000  0.000  0.003
    5  0.000  0.000  0.000  0.001  0.000  0.000  0.000  0.000  0.000  0.000  0.000  0.000  0.000  0.000  0.000  0.000  0.001
    6  0.000  0.227  0.017  0.001  0.000  0.001  0.000  0.000  0.000  0.000  0.000  0.000  0.000  0.000  0.000  0.000  0.246
    7  0.000  0.214  0.016  0.000  0.001  0.001  0.000  0.000  0.000  0.000  0.000  0.000  0.000  0.000  0.000  0.000  0.232
    8  0.000  0.000  0.006  0.000  0.000  0.000  0.000  0.000  0.000  0.000  0.000  0.000  0.000  0.000  0.000  0.000  0.007
    9  0.000  0.000  0.000  0.001  0.000  0.000  0.000  0.000  0.000  0.000  0.000  0.000  0.000  0.000  0.000  0.000  0.001
   10  0.000  0.000  0.004  0.004  0.000  0.000  0.000  0.000  0.000  0.000  0.000  0.000  0.000  0.000  0.000  0.000  0.008
   11  0.000  0.000  0.000  0.001  0.000  0.000  0.000  0.000  0.000  0.000  0.000  0.000  0.000  0.000  0.000  0.000  0.002
   12  0.000  0.000  0.002  0.001  0.000  0.000  0.000  0.000  0.000  0.000  0.000  0.000  0.000  0.000  0.000  0.000  0.004
   13  0.000  0.000  0.000  0.001  0.000  0.000  0.000  0.000  0.000  0.000  0.000  0.000  0.000  0.000  0.000  0.000  0.001
   14  0.000  0.001  0.003  0.000  0.000  0.000  0.000  0.000  0.000  0.000  0.000  0.000  0.000  0.000  0.000  0.000  0.005
   15  0.000  0.001  0.000  0.000  0.000  0.000  0.000  0.000  0.000  0.000  0.000  0.000  0.000  0.000  0.000  0.000  0.001
   16  0.000  0.000  0.000  0.001  0.000  0.000  0.000  0.000  0.000  0.000  0.000  0.000  0.000  0.000  0.000  0.000  0.001
   17  0.000  0.000  0.001  0.000  0.000  0.000  0.000  0.000  0.000  0.000  0.000  0.000  0.000  0.000  0.000  0.000  0.002
   18  0.000  0.000  0.002  0.004  0.000  0.000  0.000  0.000  0.000  0.000  0.000  0.000  0.000  0.000  0.000  0.000  0.006
   19  0.000  0.000  0.000  0.000  0.000  0.000  0.000  0.000  0.000  0.000  0.000  0.000  0.000  0.000  0.000  0.000  0.001
   20  0.000  0.007  0.000  0.016  0.000  0.000  0.000  0.000  0.000  0.000  0.000  0.000  0.000  0.000  0.000  0.000  0.023
   21  0.000  0.008  0.000  0.008  0.000  0.000  0.000  0.000  0.000  0.000  0.000  0.000  0.000  0.000  0.000  0.000  0.016
   22  0.000  0.001  0.001  0.000  0.000  0.000  0.000  0.000  0.000  0.000  0.000  0.000  0.000  0.000  0.000  0.000  0.002
   23  0.000  0.000  0.003  0.000  0.000  0.000  0.000  0.000  0.000  0.000  0.000  0.000  0.000  0.000  0.000  0.000  0.003
   24  0.000  0.042  0.010  0.007  0.000  0.000  0.000  0.000  0.000  0.000  0.000  0.000  0.000  0.000  0.000  0.000  0.058
   25  0.000  0.002  0.000  0.000  0.000  0.000  0.000  0.000  0.000  0.000  0.000  0.000  0.000  0.000  0.000  0.000  0.002
   26  0.000  0.000  0.000  0.001  0.000  0.000  0.000  0.000  0.000  0.000  0.000  0.000  0.000  0.000  0.000  0.000  0.001
   27  0.000  0.001  0.003  0.000  0.000  0.000  0.000  0.000  0.000  0.000  0.000  0.000  0.000  0.000  0.000  0.000  0.004
   28  0.000  0.023  0.008  0.000  0.000  0.000  0.000  0.000  0.000  0.000  0.000  0.000  0.000  0.000  0.000  0.000  0.032
   29  0.000  0.000  0.000  0.000  0.000  0.000  0.000  0.000  0.000  0.000  0.000  0.000  0.000  0.000  0.000  0.000  0.001
   30  0.000  0.000  0.000  0.000  0.000  0.000  0.001  0.001  0.000  0.000  0.000  0.000  0.000  0.000  0.000  0.000  0.002
   31  0.000  0.000  0.000  0.000  0.000  0.000  0.000  0.000  0.000  0.000  0.000  0.000  0.000  0.000  0.000  0.000  0.001
   32  0.000  0.000  0.000  0.000  0.000  0.000  0.000  0.000  0.000  0.000  0.000  0.000  0.000  0.000  0.000  0.000  0.001
   33  0.000  0.000  0.000  0.000  0.000  0.000  0.000  0.000  0.000  0.000  0.000  0.000  0.000  0.000  0.000  0.000  0.000
   34  0.000  0.000  0.000  0.000  0.000  0.000  0.000  0.000  0.000  0.000  0.000  0.000  0.000  0.000  0.000  0.000  0.001
   35  0.000  0.000  0.000  0.000  0.000  0.000  0.000  0.000  0.000  0.000  0.000  0.000  0.000  0.000  0.000  0.000  0.000
   36  0.001  0.000  0.000  0.000  0.000  0.000  0.000  0.000  0.000  0.000  0.000  0.000  0.000  0.000  0.000  0.000  0.002
tot    0.003  0.537  0.084  0.051  0.002  0.002  0.001  0.002  0.001  0.000  0.000  0.000  0.000  0.000  0.000  0.000  0.685
```

In LAK, on a 3×3×3 mesh, the highest filled level is at 0.3406 eV. The settings and the last cycles are below, and then, as a sample of VASP's projections, those of the highest filled band of spin up at the first k-point. The atoms are 28 Cl, 3 Hg, 5 Bi, in that order.

```
ENCUT = 500
ISMEAR = 0
SIGMA = 0.03
ISPIN = 2
METAGGA = LAK
LORBIT = 1
RWIGS = 1.1 1.32 1.45

       N       E                     dE             d eps       ncg     rms          rms(c)
DAV:  15     0.430956489756E+03   -0.17536E-03   -0.17362E-03 16552   0.150E-01    0.177E-01
DAV:  16     0.430956515009E+03    0.25253E-04   -0.32919E-04 14608   0.680E-02
   1 F= 0.43095652E+03 E0= 0.43095652E+03  d E =-.153017E-49  mag=     0.9996

band   171 # energy    0.31778281 # occ.  1.00000000
ion      s     py     pz     px    dxy    dyz    dz2    dxz  x2-y2  fy3x2   fxyz   fyz2    fz3   fxz2   fzx2    fx3    tot
    1  0.000  0.009  0.001  0.003  0.000  0.000  0.000  0.000  0.000  0.000  0.000  0.000  0.000  0.000  0.000  0.000  0.014
    2  0.000  0.000  0.001  0.000  0.000  0.000  0.000  0.000  0.000  0.000  0.000  0.000  0.000  0.000  0.000  0.000  0.001
    3  0.000  0.001  0.002  0.000  0.000  0.000  0.000  0.000  0.000  0.000  0.000  0.000  0.000  0.000  0.000  0.000  0.003
    4  0.000  0.000  0.003  0.000  0.000  0.000  0.000  0.000  0.000  0.000  0.000  0.000  0.000  0.000  0.000  0.000  0.003
    5  0.000  0.000  0.000  0.001  0.000  0.000  0.000  0.000  0.000  0.000  0.000  0.000  0.000  0.000  0.000  0.000  0.001
    6  0.000  0.220  0.016  0.001  0.000  0.001  0.000  0.000  0.000  0.000  0.000  0.000  0.000  0.000  0.000  0.000  0.238
    7  0.000  0.206  0.015  0.000  0.000  0.001  0.000  0.000  0.000  0.000  0.000  0.000  0.000  0.000  0.000  0.000  0.223
    8  0.000  0.000  0.008  0.000  0.000  0.000  0.000  0.000  0.000  0.000  0.000  0.000  0.000  0.000  0.000  0.000  0.009
    9  0.000  0.000  0.000  0.001  0.000  0.000  0.000  0.000  0.000  0.000  0.000  0.000  0.000  0.000  0.000  0.000  0.002
   10  0.000  0.000  0.004  0.004  0.000  0.000  0.000  0.000  0.000  0.000  0.000  0.000  0.000  0.000  0.000  0.000  0.009
   11  0.000  0.001  0.000  0.001  0.000  0.000  0.000  0.000  0.000  0.000  0.000  0.000  0.000  0.000  0.000  0.000  0.002
   12  0.000  0.000  0.002  0.001  0.000  0.000  0.000  0.000  0.000  0.000  0.000  0.000  0.000  0.000  0.000  0.000  0.004
   13  0.000  0.001  0.000  0.001  0.000  0.000  0.000  0.000  0.000  0.000  0.000  0.000  0.000  0.000  0.000  0.000  0.002
   14  0.000  0.001  0.003  0.000  0.000  0.000  0.000  0.000  0.000  0.000  0.000  0.000  0.000  0.000  0.000  0.000  0.004
   15  0.000  0.001  0.000  0.000  0.000  0.000  0.000  0.000  0.000  0.000  0.000  0.000  0.000  0.000  0.000  0.000  0.001
   16  0.000  0.000  0.000  0.001  0.000  0.000  0.000  0.000  0.000  0.000  0.000  0.000  0.000  0.000  0.000  0.000  0.001
   17  0.000  0.000  0.001  0.000  0.000  0.000  0.000  0.000  0.000  0.000  0.000  0.000  0.000  0.000  0.000  0.000  0.001
   18  0.000  0.000  0.003  0.005  0.000  0.000  0.000  0.000  0.000  0.000  0.000  0.000  0.000  0.000  0.000  0.000  0.008
   19  0.000  0.000  0.000  0.000  0.000  0.000  0.000  0.000  0.000  0.000  0.000  0.000  0.000  0.000  0.000  0.000  0.001
   20  0.000  0.006  0.000  0.015  0.000  0.000  0.000  0.000  0.000  0.000  0.000  0.000  0.000  0.000  0.000  0.000  0.022
   21  0.000  0.008  0.000  0.007  0.000  0.000  0.000  0.000  0.000  0.000  0.000  0.000  0.000  0.000  0.000  0.000  0.015
   22  0.000  0.001  0.001  0.000  0.000  0.000  0.000  0.000  0.000  0.000  0.000  0.000  0.000  0.000  0.000  0.000  0.003
   23  0.000  0.000  0.003  0.000  0.000  0.000  0.000  0.000  0.000  0.000  0.000  0.000  0.000  0.000  0.000  0.000  0.004
   24  0.000  0.044  0.009  0.007  0.000  0.000  0.000  0.000  0.000  0.000  0.000  0.000  0.000  0.000  0.000  0.000  0.061
   25  0.000  0.002  0.000  0.000  0.000  0.000  0.000  0.000  0.000  0.000  0.000  0.000  0.000  0.000  0.000  0.000  0.002
   26  0.000  0.000  0.000  0.001  0.000  0.000  0.000  0.000  0.000  0.000  0.000  0.000  0.000  0.000  0.000  0.000  0.001
   27  0.000  0.001  0.003  0.000  0.000  0.000  0.000  0.000  0.000  0.000  0.000  0.000  0.000  0.000  0.000  0.000  0.005
   28  0.000  0.026  0.010  0.000  0.000  0.000  0.000  0.000  0.000  0.000  0.000  0.000  0.000  0.000  0.000  0.000  0.037
   29  0.000  0.000  0.000  0.000  0.000  0.000  0.000  0.000  0.000  0.000  0.000  0.000  0.000  0.000  0.000  0.000  0.001
   30  0.000  0.000  0.000  0.000  0.000  0.000  0.001  0.001  0.001  0.000  0.000  0.000  0.000  0.000  0.000  0.000  0.003
   31  0.000  0.000  0.000  0.000  0.000  0.000  0.000  0.000  0.000  0.000  0.000  0.000  0.000  0.000  0.000  0.000  0.001
   32  0.000  0.000  0.000  0.000  0.000  0.000  0.000  0.000  0.000  0.000  0.000  0.000  0.000  0.000  0.000  0.000  0.001
   33  0.000  0.000  0.000  0.000  0.000  0.000  0.000  0.000  0.000  0.000  0.000  0.000  0.000  0.000  0.000  0.000  0.000
   34  0.000  0.000  0.000  0.000  0.000  0.000  0.000  0.000  0.000  0.000  0.000  0.000  0.000  0.000  0.000  0.000  0.001
   35  0.000  0.000  0.000  0.000  0.000  0.000  0.000  0.000  0.000  0.000  0.000  0.000  0.000  0.000  0.000  0.000  0.000
   36  0.001  0.000  0.000  0.000  0.000  0.000  0.000  0.000  0.000  0.000  0.000  0.000  0.000  0.000  0.000  0.000  0.003
tot    0.003  0.532  0.088  0.052  0.002  0.002  0.002  0.002  0.001  0.000  0.000  0.000  0.000  0.000  0.000  0.000  0.685
```

The filled states of r²SCAN, per eV and atom, summed from VASP's projections with a Gaussian of standard deviation 0.15 eV, and the two spectra in barns per eV and atom, are below. Rows with next to no filled states are left out.

| Binding energy (eV) | Cl s | Cl p | Hg s | Hg p | Hg d | Bi s | Bi p | Bi d | At 1.5 keV | At 6 keV |
| --- | --- | --- | --- | --- | --- | --- | --- | --- | --- | --- |
| -0.4 | 0.000 | 0.003 | 0.000 | 0.000 | 0.000 | 0.000 | 0.000 | 0.000 | 29 | 0.46 |
| -0.2 | 0.000 | 0.072 | 0.000 | 0.000 | 0.002 | 0.000 | 0.000 | 0.000 | 109 | 1.8 |
| 0.0 | 0.001 | 0.399 | 0.001 | 0.000 | 0.011 | 0.005 | 0.002 | 0.000 | 255 | 4.45 |
| 0.2 | 0.001 | 0.701 | 0.002 | 0.000 | 0.023 | 0.018 | 0.004 | 0.001 | 404 | 7.54 |
| 0.4 | 0.002 | 0.713 | 0.003 | 0.001 | 0.028 | 0.031 | 0.007 | 0.002 | 498 | 9.81 |
| 0.6 | 0.002 | 0.769 | 0.004 | 0.001 | 0.033 | 0.030 | 0.007 | 0.002 | 552 | 10.9 |
| 0.8 | 0.003 | 0.860 | 0.003 | 0.001 | 0.032 | 0.019 | 0.006 | 0.003 | 590 | 11.1 |
| 1.0 | 0.003 | 0.944 | 0.003 | 0.002 | 0.030 | 0.012 | 0.006 | 0.004 | 611 | 11 |
| 1.2 | 0.004 | 0.932 | 0.002 | 0.002 | 0.026 | 0.009 | 0.007 | 0.006 | 601 | 10.6 |
| 1.4 | 0.004 | 0.841 | 0.002 | 0.002 | 0.021 | 0.007 | 0.008 | 0.008 | 557 | 9.92 |
| 1.6 | 0.004 | 0.736 | 0.002 | 0.003 | 0.017 | 0.006 | 0.009 | 0.009 | 488 | 8.88 |
| 1.8 | 0.003 | 0.575 | 0.002 | 0.003 | 0.014 | 0.004 | 0.010 | 0.008 | 406 | 7.68 |
| 2.0 | 0.003 | 0.432 | 0.002 | 0.004 | 0.011 | 0.003 | 0.011 | 0.006 | 336 | 6.78 |
| 2.2 | 0.004 | 0.373 | 0.002 | 0.007 | 0.010 | 0.002 | 0.016 | 0.004 | 307 | 6.76 |
| 2.4 | 0.006 | 0.408 | 0.003 | 0.011 | 0.012 | 0.002 | 0.029 | 0.003 | 320 | 7.62 |
| 2.6 | 0.007 | 0.449 | 0.005 | 0.010 | 0.014 | 0.002 | 0.040 | 0.003 | 348 | 8.62 |
| 2.8 | 0.007 | 0.471 | 0.007 | 0.006 | 0.015 | 0.002 | 0.046 | 0.003 | 369 | 9.29 |
| 3.0 | 0.008 | 0.477 | 0.007 | 0.003 | 0.017 | 0.002 | 0.052 | 0.002 | 381 | 9.8 |
| 3.2 | 0.009 | 0.483 | 0.007 | 0.003 | 0.019 | 0.001 | 0.060 | 0.002 | 383 | 10.3 |
| 3.4 | 0.008 | 0.404 | 0.011 | 0.003 | 0.022 | 0.001 | 0.058 | 0.002 | 369 | 10.8 |
| 3.6 | 0.008 | 0.299 | 0.028 | 0.002 | 0.031 | 0.001 | 0.049 | 0.001 | 345 | 11 |
| 3.8 | 0.007 | 0.267 | 0.035 | 0.001 | 0.033 | 0.001 | 0.046 | 0.001 | 303 | 10.2 |
| 4.0 | 0.005 | 0.196 | 0.027 | 0.001 | 0.024 | 0.001 | 0.030 | 0.001 | 223 | 7.64 |
| 4.2 | 0.002 | 0.091 | 0.010 | 0.000 | 0.009 | 0.000 | 0.011 | 0.000 | 124 | 4.19 |
| 4.4 | 0.000 | 0.015 | 0.001 | 0.000 | 0.001 | 0.000 | 0.002 | 0.000 | 63.9 | 2.14 |
| 4.6 | 0.000 | 0.002 | 0.000 | 0.000 | 0.002 | 0.000 | 0.000 | 0.000 | 135 | 4.8 |
| 4.8 | 0.002 | 0.027 | 0.000 | 0.000 | 0.046 | 0.000 | 0.000 | 0.000 | 509 | 18.3 |
| 5.0 | 0.011 | 0.145 | 0.000 | 0.000 | 0.345 | 0.000 | 0.001 | 0.000 | 1240 | 44.8 |
| 5.2 | 0.016 | 0.218 | 0.001 | 0.000 | 0.759 | 0.001 | 0.002 | 0.000 | 1880 | 68.7 |
| 5.4 | 0.009 | 0.141 | 0.001 | 0.000 | 0.653 | 0.001 | 0.002 | 0.000 | 1960 | 71.9 |
| 5.6 | 0.003 | 0.057 | 0.001 | 0.000 | 0.478 | 0.000 | 0.001 | 0.000 | 1630 | 60.3 |
| 5.8 | 0.003 | 0.039 | 0.001 | 0.000 | 0.421 | 0.000 | 0.001 | 0.000 | 1210 | 45.1 |
| 6.0 | 0.004 | 0.030 | 0.002 | 0.000 | 0.203 | 0.000 | 0.000 | 0.000 | 799 | 29.7 |
| 6.2 | 0.005 | 0.025 | 0.002 | 0.000 | 0.103 | 0.000 | 0.000 | 0.000 | 527 | 19.5 |
| 6.4 | 0.010 | 0.044 | 0.004 | 0.000 | 0.154 | 0.000 | 0.000 | 0.000 | 414 | 15.2 |
| 6.6 | 0.006 | 0.028 | 0.002 | 0.000 | 0.095 | 0.000 | 0.000 | 0.000 | 287 | 10.6 |
| 6.8 | 0.001 | 0.004 | 0.000 | 0.000 | 0.014 | 0.000 | 0.000 | 0.000 | 130 | 4.76 |
| 7.0 | 0.000 | 0.000 | 0.000 | 0.000 | 0.000 | 0.000 | 0.000 | 0.000 | 34.1 | 1.25 |
| 8.6 | 0.001 | 0.001 | 0.000 | 0.000 | 0.000 | 0.006 | 0.000 | 0.000 | 29.9 | 1.91 |
| 8.8 | 0.013 | 0.005 | 0.000 | 0.000 | 0.000 | 0.051 | 0.000 | 0.000 | 80.4 | 5.16 |
| 9.0 | 0.029 | 0.011 | 0.000 | 0.000 | 0.000 | 0.118 | 0.000 | 0.000 | 144 | 9.26 |
| 9.2 | 0.039 | 0.016 | 0.000 | 0.000 | 0.000 | 0.176 | 0.000 | 0.000 | 184 | 12 |
| 9.4 | 0.029 | 0.014 | 0.000 | 0.000 | 0.000 | 0.147 | 0.000 | 0.000 | 185 | 12.2 |
| 9.6 | 0.020 | 0.013 | 0.000 | 0.000 | 0.000 | 0.138 | 0.000 | 0.000 | 163 | 10.9 |
| 9.8 | 0.017 | 0.013 | 0.000 | 0.000 | 0.000 | 0.134 | 0.000 | 0.000 | 125 | 8.44 |
| 10.0 | 0.006 | 0.004 | 0.000 | 0.000 | 0.000 | 0.046 | 0.000 | 0.000 | 69.7 | 4.73 |
| 10.2 | 0.000 | 0.000 | 0.000 | 0.000 | 0.000 | 0.003 | 0.000 | 0.000 | 24.3 | 1.66 |
| 12.4 | 0.017 | 0.000 | 0.000 | 0.000 | 0.000 | 0.000 | 0.000 | 0.000 | 87.2 | 3.12 |
| 12.6 | 0.149 | 0.004 | 0.000 | 0.000 | 0.000 | 0.000 | 0.000 | 0.000 | 202 | 7.25 |
| 12.8 | 0.277 | 0.007 | 0.000 | 0.000 | 0.000 | 0.000 | 0.000 | 0.000 | 272 | 9.73 |
| 13.0 | 0.161 | 0.004 | 0.000 | 0.000 | 0.000 | 0.000 | 0.000 | 0.000 | 224 | 8.02 |
| 13.2 | 0.040 | 0.001 | 0.000 | 0.000 | 0.000 | 0.000 | 0.000 | 0.000 | 157 | 5.64 |
| 13.4 | 0.068 | 0.000 | 0.000 | 0.000 | 0.000 | 0.000 | 0.000 | 0.000 | 220 | 8 |
| 13.6 | 0.262 | 0.001 | 0.000 | 0.000 | 0.000 | 0.001 | 0.002 | 0.003 | 453 | 16.5 |
| 13.8 | 0.563 | 0.001 | 0.000 | 0.000 | 0.001 | 0.003 | 0.004 | 0.006 | 748 | 27.3 |
| 14.0 | 0.675 | 0.002 | 0.000 | 0.001 | 0.001 | 0.005 | 0.006 | 0.006 | 959 | 35.1 |
| 14.2 | 0.756 | 0.002 | 0.001 | 0.003 | 0.003 | 0.006 | 0.005 | 0.004 | 1030 | 37.6 |
| 14.4 | 0.658 | 0.003 | 0.002 | 0.003 | 0.005 | 0.011 | 0.004 | 0.002 | 939 | 34.6 |
| 14.6 | 0.485 | 0.003 | 0.003 | 0.001 | 0.006 | 0.018 | 0.003 | 0.001 | 758 | 28.2 |
| 14.8 | 0.341 | 0.002 | 0.003 | 0.000 | 0.005 | 0.018 | 0.002 | 0.000 | 570 | 21.4 |
| 15.0 | 0.266 | 0.002 | 0.002 | 0.000 | 0.003 | 0.021 | 0.002 | 0.000 | 413 | 15.7 |
| 15.2 | 0.172 | 0.001 | 0.001 | 0.000 | 0.001 | 0.017 | 0.001 | 0.000 | 273 | 10.5 |
| 15.4 | 0.081 | 0.001 | 0.000 | 0.000 | 0.000 | 0.007 | 0.000 | 0.000 | 149 | 5.72 |
| 15.6 | 0.020 | 0.000 | 0.000 | 0.000 | 0.000 | 0.001 | 0.000 | 0.000 | 61.1 | 2.34 |
| 15.8 | 0.001 | 0.000 | 0.000 | 0.000 | 0.000 | 0.000 | 0.000 | 0.000 | 17.2 | 0.653 |
| 16.6 | 0.007 | 0.000 | 0.000 | 0.000 | 0.000 | 0.000 | 0.000 | 0.000 | 62.8 | 2.22 |
| 16.8 | 0.094 | 0.007 | 0.000 | 0.000 | 0.000 | 0.000 | 0.000 | 0.000 | 170 | 6.03 |
| 17.0 | 0.272 | 0.019 | 0.000 | 0.000 | 0.000 | 0.000 | 0.000 | 0.000 | 260 | 9.22 |
| 17.2 | 0.188 | 0.013 | 0.000 | 0.000 | 0.000 | 0.000 | 0.000 | 0.000 | 225 | 7.97 |
| 17.4 | 0.032 | 0.002 | 0.000 | 0.000 | 0.000 | 0.000 | 0.000 | 0.000 | 111 | 3.91 |
| 17.6 | 0.001 | 0.000 | 0.000 | 0.000 | 0.000 | 0.000 | 0.000 | 0.000 | 30.8 | 1.09 |
| 22.2 | 0.000 | 0.000 | 0.000 | 0.000 | 0.000 | 0.000 | 0.000 | 0.004 | 379 | 15.4 |
| 22.4 | 0.000 | 0.000 | 0.000 | 0.000 | 0.000 | 0.000 | 0.000 | 0.122 | 1580 | 64.5 |
| 22.6 | 0.001 | 0.000 | 0.000 | 0.000 | 0.000 | 0.000 | 0.000 | 0.763 | 4240 | 173 |
| 22.8 | 0.002 | 0.001 | 0.000 | 0.000 | 0.000 | 0.000 | 0.000 | 2.053 | 7340 | 299 |
| 23.0 | 0.003 | 0.001 | 0.000 | 0.000 | 0.000 | 0.000 | 0.000 | 2.730 | 7950 | 324 |
| 23.2 | 0.001 | 0.000 | 0.000 | 0.000 | 0.000 | 0.000 | 0.000 | 1.016 | 5160 | 210 |
| 23.4 | 0.000 | 0.000 | 0.000 | 0.000 | 0.000 | 0.000 | 0.000 | 0.086 | 1940 | 79.1 |
| 23.6 | 0.000 | 0.000 | 0.000 | 0.000 | 0.000 | 0.000 | 0.000 | 0.002 | 416 | 16.9 |

The peaks at 1.5 keV are below. A peak's place in LAK is the energy that has the same share of the electrons above it.

| Phase | Binding energy (eV) | In LAK (eV) | Height (b/eV per atom) | Made of |
| --- | --- | --- | --- | --- |
| S370 | 1.0 ± <0.1 | 1.0 | 611 | Cl p 78%, Hg d 15% |
| S370 | 5.3 ± 0.1 | 5.2 | 1990 | Hg d 95% |
| S370 | 9.3 ± 0.1 | 9.2 | 189 | Bi s 72%, Cl s 23% |
| S370 | 14.2 ± 0.2 | 14.4 | 1030 | Cl s 96% |
| S370 | 17.0 ± 0.2 | 17.2 | 260 | Cl s 98% |
| S370 | 22.9 ± 0.2 | 23.1 | 8120 | Bi d 100% |

### BiCl3, a competing phase

In r²SCAN, on a 5×4×3 mesh, the highest filled level is at 0.8858 eV. The settings and the last cycles are below, and then, as a sample of VASP's projections, those of the highest filled band at the first k-point. The atoms are 12 Cl, 4 Bi, in that order.

```
ENCUT = 500
ISMEAR = 0
SIGMA = 0.03
METAGGA = R2SCAN
LORBIT = 1
RWIGS = 1.1 1.45

       N       E                     dE             d eps       ncg     rms          rms(c)
DAV:   5    -0.323992295249E+03   -0.20185E-03   -0.10992E-03  4632   0.178E-01    0.618E-02
DAV:   6    -0.323992287035E+03    0.82140E-05   -0.10166E-04  3960   0.792E-02
   1 F= -.32399229E+03 E0= -.32399229E+03  d E =-.619048E-41

band    76 # energy    0.77935980 # occ.  2.00000000
ion      s     py     pz     px    dxy    dyz    dz2    dxz  x2-y2  fy3x2   fxyz   fyz2    fz3   fxz2   fzx2    fx3    tot
    1  0.000  0.024  0.002  0.011  0.000  0.000  0.000  0.000  0.000  0.000  0.000  0.000  0.000  0.000  0.000  0.000  0.038
    2  0.000  0.024  0.002  0.011  0.000  0.000  0.000  0.000  0.000  0.000  0.000  0.000  0.000  0.000  0.000  0.000  0.038
    3  0.000  0.024  0.002  0.011  0.000  0.000  0.000  0.000  0.000  0.000  0.000  0.000  0.000  0.000  0.000  0.000  0.038
    4  0.000  0.024  0.002  0.011  0.000  0.000  0.000  0.000  0.000  0.000  0.000  0.000  0.000  0.000  0.000  0.000  0.038
    5  0.000  0.092  0.000  0.000  0.000  0.000  0.000  0.000  0.000  0.000  0.000  0.000  0.000  0.000  0.000  0.000  0.092
    6  0.000  0.092  0.000  0.000  0.000  0.000  0.000  0.000  0.000  0.000  0.000  0.000  0.000  0.000  0.000  0.000  0.092
    7  0.000  0.092  0.000  0.000  0.000  0.000  0.000  0.000  0.000  0.000  0.000  0.000  0.000  0.000  0.000  0.000  0.092
    8  0.000  0.092  0.000  0.000  0.000  0.000  0.000  0.000  0.000  0.000  0.000  0.000  0.000  0.000  0.000  0.000  0.092
    9  0.000  0.024  0.002  0.011  0.000  0.000  0.000  0.000  0.000  0.000  0.000  0.000  0.000  0.000  0.000  0.000  0.038
   10  0.000  0.024  0.002  0.011  0.000  0.000  0.000  0.000  0.000  0.000  0.000  0.000  0.000  0.000  0.000  0.000  0.038
   11  0.000  0.024  0.002  0.011  0.000  0.000  0.000  0.000  0.000  0.000  0.000  0.000  0.000  0.000  0.000  0.000  0.038
   12  0.000  0.024  0.002  0.011  0.000  0.000  0.000  0.000  0.000  0.000  0.000  0.000  0.000  0.000  0.000  0.000  0.038
   13  0.000  0.002  0.000  0.000  0.000  0.000  0.000  0.000  0.000  0.000  0.000  0.000  0.000  0.000  0.000  0.000  0.002
   14  0.000  0.002  0.000  0.000  0.000  0.000  0.000  0.000  0.000  0.000  0.000  0.000  0.000  0.000  0.000  0.000  0.002
   15  0.000  0.002  0.000  0.000  0.000  0.000  0.000  0.000  0.000  0.000  0.000  0.000  0.000  0.000  0.000  0.000  0.002
   16  0.000  0.002  0.000  0.000  0.000  0.000  0.000  0.000  0.000  0.000  0.000  0.000  0.000  0.000  0.000  0.000  0.002
tot    0.000  0.570  0.017  0.090  0.000  0.000  0.000  0.000  0.000  0.000  0.000  0.001  0.000  0.000  0.000  0.000  0.679
```

In LAK, on a 5×4×3 mesh, the highest filled level is at 0.9107 eV. The settings and the last cycles are below, and then, as a sample of VASP's projections, those of the highest filled band at the first k-point. The atoms are 12 Cl, 4 Bi, in that order.

```
ENCUT = 500
ISMEAR = 0
SIGMA = 0.03
METAGGA = LAK
LORBIT = 1
RWIGS = 1.1 1.45

       N       E                     dE             d eps       ncg     rms          rms(c)
DAV:   7     0.203578222668E+03   -0.36412E-04   -0.92337E-05  3192   0.533E-02    0.191E-02
DAV:   8     0.203578219412E+03   -0.32554E-05   -0.80289E-06  1800   0.317E-02
   1 F= 0.20357822E+03 E0= 0.20357822E+03  d E =-.864231E-38

band    76 # energy    0.80264123 # occ.  2.00000000
ion      s     py     pz     px    dxy    dyz    dz2    dxz  x2-y2  fy3x2   fxyz   fyz2    fz3   fxz2   fzx2    fx3    tot
    1  0.000  0.025  0.002  0.011  0.000  0.000  0.000  0.000  0.000  0.000  0.000  0.000  0.000  0.000  0.000  0.000  0.038
    2  0.000  0.025  0.002  0.011  0.000  0.000  0.000  0.000  0.000  0.000  0.000  0.000  0.000  0.000  0.000  0.000  0.038
    3  0.000  0.025  0.002  0.011  0.000  0.000  0.000  0.000  0.000  0.000  0.000  0.000  0.000  0.000  0.000  0.000  0.038
    4  0.000  0.025  0.002  0.011  0.000  0.000  0.000  0.000  0.000  0.000  0.000  0.000  0.000  0.000  0.000  0.000  0.038
    5  0.000  0.092  0.000  0.000  0.000  0.000  0.000  0.000  0.000  0.000  0.000  0.000  0.000  0.000  0.000  0.000  0.092
    6  0.000  0.092  0.000  0.000  0.000  0.000  0.000  0.000  0.000  0.000  0.000  0.000  0.000  0.000  0.000  0.000  0.092
    7  0.000  0.092  0.000  0.000  0.000  0.000  0.000  0.000  0.000  0.000  0.000  0.000  0.000  0.000  0.000  0.000  0.092
    8  0.000  0.092  0.000  0.000  0.000  0.000  0.000  0.000  0.000  0.000  0.000  0.000  0.000  0.000  0.000  0.000  0.092
    9  0.000  0.025  0.002  0.011  0.000  0.000  0.000  0.000  0.000  0.000  0.000  0.000  0.000  0.000  0.000  0.000  0.038
   10  0.000  0.025  0.002  0.011  0.000  0.000  0.000  0.000  0.000  0.000  0.000  0.000  0.000  0.000  0.000  0.000  0.038
   11  0.000  0.025  0.002  0.011  0.000  0.000  0.000  0.000  0.000  0.000  0.000  0.000  0.000  0.000  0.000  0.000  0.038
   12  0.000  0.025  0.002  0.011  0.000  0.000  0.000  0.000  0.000  0.000  0.000  0.000  0.000  0.000  0.000  0.000  0.038
   13  0.000  0.002  0.000  0.000  0.000  0.000  0.000  0.000  0.000  0.000  0.000  0.000  0.000  0.000  0.000  0.000  0.002
   14  0.000  0.002  0.000  0.000  0.000  0.000  0.000  0.000  0.000  0.000  0.000  0.000  0.000  0.000  0.000  0.000  0.002
   15  0.000  0.002  0.000  0.000  0.000  0.000  0.000  0.000  0.000  0.000  0.000  0.000  0.000  0.000  0.000  0.000  0.002
   16  0.000  0.002  0.000  0.000  0.000  0.000  0.000  0.000  0.000  0.000  0.000  0.000  0.000  0.000  0.000  0.000  0.002
tot    0.000  0.572  0.017  0.088  0.000  0.000  0.000  0.000  0.000  0.000  0.000  0.001  0.000  0.000  0.000  0.000  0.678
```

The filled states of r²SCAN, per eV and atom, summed from VASP's projections with a Gaussian of standard deviation 0.15 eV, and the two spectra in barns per eV and atom, are below. Rows with next to no filled states are left out.

| Binding energy (eV) | Cl s | Cl p | Bi s | Bi p | Bi d | Bi f | At 1.5 keV | At 6 keV |
| --- | --- | --- | --- | --- | --- | --- | --- | --- |
| -0.4 | 0.000 | 0.002 | 0.000 | 0.000 | 0.000 | 0.000 | 25.3 | 0.396 |
| -0.2 | 0.000 | 0.053 | 0.002 | 0.001 | 0.000 | 0.000 | 110 | 1.74 |
| 0.0 | 0.000 | 0.415 | 0.014 | 0.005 | 0.001 | 0.002 | 294 | 4.77 |
| 0.2 | 0.001 | 1.020 | 0.039 | 0.014 | 0.003 | 0.005 | 524 | 8.67 |
| 0.4 | 0.002 | 1.271 | 0.051 | 0.021 | 0.006 | 0.006 | 683 | 11.5 |
| 0.6 | 0.002 | 1.268 | 0.041 | 0.020 | 0.008 | 0.006 | 729 | 12.3 |
| 0.8 | 0.002 | 1.198 | 0.034 | 0.022 | 0.011 | 0.006 | 688 | 11.6 |
| 1.0 | 0.002 | 0.967 | 0.022 | 0.021 | 0.011 | 0.005 | 600 | 10.2 |
| 1.2 | 0.003 | 0.743 | 0.012 | 0.018 | 0.010 | 0.004 | 517 | 8.94 |
| 1.4 | 0.004 | 0.757 | 0.011 | 0.023 | 0.012 | 0.004 | 468 | 8.34 |
| 1.6 | 0.004 | 0.685 | 0.009 | 0.028 | 0.010 | 0.003 | 415 | 7.68 |
| 1.8 | 0.005 | 0.511 | 0.005 | 0.027 | 0.008 | 0.002 | 333 | 6.49 |
| 2.0 | 0.004 | 0.303 | 0.003 | 0.024 | 0.005 | 0.001 | 258 | 5.58 |
| 2.2 | 0.005 | 0.256 | 0.005 | 0.035 | 0.004 | 0.001 | 242 | 6.03 |
| 2.4 | 0.009 | 0.372 | 0.009 | 0.061 | 0.006 | 0.001 | 278 | 7.58 |
| 2.6 | 0.009 | 0.406 | 0.009 | 0.076 | 0.006 | 0.002 | 316 | 9.03 |
| 2.8 | 0.008 | 0.414 | 0.007 | 0.091 | 0.005 | 0.002 | 332 | 9.78 |
| 3.0 | 0.008 | 0.403 | 0.004 | 0.097 | 0.005 | 0.002 | 327 | 9.83 |
| 3.2 | 0.008 | 0.374 | 0.002 | 0.092 | 0.005 | 0.001 | 307 | 9.3 |
| 3.4 | 0.007 | 0.323 | 0.001 | 0.081 | 0.004 | 0.001 | 281 | 8.56 |
| 3.6 | 0.006 | 0.333 | 0.001 | 0.088 | 0.003 | 0.001 | 244 | 7.53 |
| 3.8 | 0.004 | 0.234 | 0.001 | 0.065 | 0.002 | 0.000 | 176 | 5.48 |
| 4.0 | 0.001 | 0.068 | 0.000 | 0.020 | 0.001 | 0.000 | 89.4 | 2.82 |
| 4.2 | 0.000 | 0.007 | 0.000 | 0.002 | 0.000 | 0.000 | 29.5 | 0.941 |
| 8.0 | 0.000 | 0.000 | 0.002 | 0.000 | 0.000 | 0.000 | 11.7 | 0.761 |
| 8.2 | 0.004 | 0.001 | 0.016 | 0.000 | 0.000 | 0.000 | 39.9 | 2.59 |
| 8.4 | 0.014 | 0.005 | 0.062 | 0.000 | 0.000 | 0.000 | 96.8 | 6.28 |
| 8.6 | 0.030 | 0.011 | 0.134 | 0.000 | 0.000 | 0.000 | 179 | 11.7 |
| 8.8 | 0.049 | 0.020 | 0.224 | 0.001 | 0.000 | 0.000 | 264 | 17.3 |
| 9.0 | 0.056 | 0.026 | 0.277 | 0.001 | 0.000 | 0.000 | 319 | 21 |
| 9.2 | 0.052 | 0.029 | 0.289 | 0.001 | 0.000 | 0.000 | 324 | 21.5 |
| 9.4 | 0.040 | 0.026 | 0.256 | 0.001 | 0.000 | 0.000 | 274 | 18.3 |
| 9.6 | 0.020 | 0.016 | 0.156 | 0.000 | 0.000 | 0.000 | 182 | 12.3 |
| 9.8 | 0.006 | 0.006 | 0.056 | 0.000 | 0.000 | 0.000 | 89.7 | 6.11 |
| 10.0 | 0.001 | 0.001 | 0.008 | 0.000 | 0.000 | 0.000 | 30.9 | 2.13 |
| 13.0 | 0.001 | 0.000 | 0.000 | 0.000 | 0.000 | 0.000 | 67.4 | 2.45 |
| 13.2 | 0.048 | 0.000 | 0.000 | 0.000 | 0.001 | 0.000 | 305 | 11.1 |
| 13.4 | 0.443 | 0.000 | 0.001 | 0.002 | 0.005 | 0.001 | 829 | 30.2 |
| 13.6 | 1.185 | 0.001 | 0.003 | 0.009 | 0.013 | 0.002 | 1400 | 51.2 |
| 13.8 | 1.317 | 0.002 | 0.006 | 0.015 | 0.014 | 0.002 | 1550 | 56.5 |
| 14.0 | 0.733 | 0.002 | 0.011 | 0.010 | 0.006 | 0.001 | 1210 | 44.5 |
| 14.2 | 0.404 | 0.003 | 0.027 | 0.006 | 0.001 | 0.000 | 822 | 30.9 |
| 14.4 | 0.399 | 0.004 | 0.043 | 0.005 | 0.001 | 0.000 | 636 | 24.5 |
| 14.6 | 0.375 | 0.003 | 0.048 | 0.004 | 0.000 | 0.000 | 532 | 20.8 |
| 14.8 | 0.252 | 0.002 | 0.036 | 0.002 | 0.000 | 0.000 | 386 | 15.2 |
| 15.0 | 0.115 | 0.001 | 0.018 | 0.001 | 0.000 | 0.000 | 216 | 8.57 |
| 15.2 | 0.025 | 0.000 | 0.004 | 0.000 | 0.000 | 0.000 | 87.8 | 3.49 |
| 15.4 | 0.002 | 0.000 | 0.000 | 0.000 | 0.000 | 0.000 | 24.1 | 0.958 |
| 22.2 | 0.000 | 0.000 | 0.000 | 0.000 | 0.048 | 0.000 | 2860 | 116 |
| 22.4 | 0.001 | 0.000 | 0.000 | 0.000 | 1.213 | 0.000 | 9030 | 368 |
| 22.6 | 0.005 | 0.002 | 0.000 | 0.000 | 5.560 | 0.000 | 15500 | 633 |
| 22.8 | 0.006 | 0.002 | 0.000 | 0.000 | 4.649 | 0.000 | 14600 | 594 |
| 23.0 | 0.001 | 0.000 | 0.000 | 0.000 | 0.711 | 0.000 | 7460 | 304 |
| 23.2 | 0.000 | 0.000 | 0.000 | 0.000 | 0.020 | 0.000 | 2080 | 84.8 |

The peaks at 1.5 keV are below. A peak's place in LAK is the energy that has the same share of the electrons above it.

| Phase | Binding energy (eV) | In LAK (eV) | Height (b/eV per atom) | Made of |
| --- | --- | --- | --- | --- |
| BiCl3 | 0.6 ± <0.1 | 0.6 | 729 | Cl p 87% |
| BiCl3 | 2.9 ± 0.1 | 2.8 | 332 | Cl p 64%, Bi p 25% |
| BiCl3 | 9.1 ± 0.1 | 9.0 | 329 | Bi s 74%, Cl s 22% |
| BiCl3 | 13.7 ± 0.2 | 13.9 | 1550 | Cl s 96% |
| BiCl3 | 22.7 ± 0.2 | 22.9 | 16200 | Bi d 100% |

### HgCl2, a competing phase

In r²SCAN, on a 6×5×2 mesh, the highest filled level is at 0.7241 eV. The settings and the last cycles are below, and then, as a sample of VASP's projections, those of the highest filled band at the first k-point. The atoms are 8 Cl, 4 Hg, in that order.

```
ENCUT = 500
ISMEAR = 0
SIGMA = 0.03
METAGGA = R2SCAN
LORBIT = 1
RWIGS = 1.1 1.32

       N       E                     dE             d eps       ncg     rms          rms(c)
DAV:   6    -0.254800515710E+03    0.32181E-04   -0.83806E-05  4512   0.109E-01    0.488E-02
DAV:   7    -0.254800520516E+03   -0.48058E-05   -0.51999E-05  3332   0.419E-02
   1 F= -.25480052E+03 E0= -.25480052E+03  d E =-.186151E-97

band    68 # energy    0.72409301 # occ.  2.00000000
ion      s     py     pz     px    dxy    dyz    dz2    dxz  x2-y2  fy3x2   fxyz   fyz2    fz3   fxz2   fzx2    fx3    tot
    1  0.000  0.055  0.000  0.000  0.000  0.000  0.000  0.000  0.000  0.000  0.000  0.000  0.000  0.000  0.000  0.000  0.055
    2  0.000  0.055  0.000  0.000  0.000  0.000  0.000  0.000  0.000  0.000  0.000  0.000  0.000  0.000  0.000  0.000  0.055
    3  0.000  0.055  0.000  0.000  0.000  0.000  0.000  0.000  0.000  0.000  0.000  0.000  0.000  0.000  0.000  0.000  0.055
    4  0.000  0.055  0.000  0.000  0.000  0.000  0.000  0.000  0.000  0.000  0.000  0.000  0.000  0.000  0.000  0.000  0.055
    5  0.000  0.108  0.000  0.000  0.000  0.000  0.000  0.000  0.000  0.000  0.000  0.000  0.000  0.000  0.000  0.000  0.108
    6  0.000  0.108  0.000  0.000  0.000  0.000  0.000  0.000  0.000  0.000  0.000  0.000  0.000  0.000  0.000  0.000  0.108
    7  0.000  0.108  0.000  0.000  0.000  0.000  0.000  0.000  0.000  0.000  0.000  0.000  0.000  0.000  0.000  0.000  0.108
    8  0.000  0.108  0.000  0.000  0.000  0.000  0.000  0.000  0.000  0.000  0.000  0.000  0.000  0.000  0.000  0.000  0.108
    9  0.000  0.000  0.000  0.000  0.002  0.012  0.000  0.000  0.000  0.000  0.000  0.000  0.000  0.000  0.000  0.000  0.014
   10  0.000  0.000  0.000  0.000  0.002  0.012  0.000  0.000  0.000  0.000  0.000  0.000  0.000  0.000  0.000  0.000  0.014
   11  0.000  0.000  0.000  0.000  0.002  0.012  0.000  0.000  0.000  0.000  0.000  0.000  0.000  0.000  0.000  0.000  0.014
   12  0.000  0.000  0.000  0.000  0.002  0.012  0.000  0.000  0.000  0.000  0.000  0.000  0.000  0.000  0.000  0.000  0.014
tot    0.000  0.653  0.000  0.000  0.008  0.046  0.000  0.000  0.000  0.000  0.000  0.000  0.000  0.000  0.000  0.000  0.708
```

In LAK, on a 6×5×2 mesh, the highest filled level is at 0.7105 eV. The settings and the last cycles are below, and then, as a sample of VASP's projections, those of the highest filled band at the first k-point. The atoms are 8 Cl, 4 Hg, in that order.

```
ENCUT = 500
ISMEAR = 0
SIGMA = 0.03
METAGGA = LAK
LORBIT = 1
RWIGS = 1.1 1.32

       N       E                     dE             d eps       ncg     rms          rms(c)
DAV:   7     0.227975340266E+03   -0.23682E-04   -0.11964E-04  4079   0.528E-02    0.642E-02
DAV:   8     0.227975338525E+03   -0.17415E-05   -0.74845E-06  2440   0.316E-02
   1 F= 0.22797534E+03 E0= 0.22797534E+03  d E =-.114622E-28

band    68 # energy    0.71047123 # occ.  2.00000000
ion      s     py     pz     px    dxy    dyz    dz2    dxz  x2-y2  fy3x2   fxyz   fyz2    fz3   fxz2   fzx2    fx3    tot
    1  0.000  0.053  0.000  0.000  0.000  0.000  0.000  0.000  0.000  0.000  0.000  0.000  0.000  0.000  0.000  0.000  0.053
    2  0.000  0.053  0.000  0.000  0.000  0.000  0.000  0.000  0.000  0.000  0.000  0.000  0.000  0.000  0.000  0.000  0.053
    3  0.000  0.053  0.000  0.000  0.000  0.000  0.000  0.000  0.000  0.000  0.000  0.000  0.000  0.000  0.000  0.000  0.053
    4  0.000  0.053  0.000  0.000  0.000  0.000  0.000  0.000  0.000  0.000  0.000  0.000  0.000  0.000  0.000  0.000  0.053
    5  0.000  0.110  0.000  0.000  0.000  0.000  0.000  0.000  0.000  0.000  0.000  0.000  0.000  0.000  0.000  0.000  0.110
    6  0.000  0.110  0.000  0.000  0.000  0.000  0.000  0.000  0.000  0.000  0.000  0.000  0.000  0.000  0.000  0.000  0.110
    7  0.000  0.110  0.000  0.000  0.000  0.000  0.000  0.000  0.000  0.000  0.000  0.000  0.000  0.000  0.000  0.000  0.110
    8  0.000  0.110  0.000  0.000  0.000  0.000  0.000  0.000  0.000  0.000  0.000  0.000  0.000  0.000  0.000  0.000  0.110
    9  0.000  0.000  0.000  0.000  0.002  0.012  0.000  0.000  0.000  0.000  0.000  0.000  0.000  0.000  0.000  0.000  0.014
   10  0.000  0.000  0.000  0.000  0.002  0.012  0.000  0.000  0.000  0.000  0.000  0.000  0.000  0.000  0.000  0.000  0.014
   11  0.000  0.000  0.000  0.000  0.002  0.012  0.000  0.000  0.000  0.000  0.000  0.000  0.000  0.000  0.000  0.000  0.014
   12  0.000  0.000  0.000  0.000  0.002  0.012  0.000  0.000  0.000  0.000  0.000  0.000  0.000  0.000  0.000  0.000  0.014
tot    0.000  0.652  0.000  0.000  0.008  0.046  0.000  0.000  0.000  0.000  0.000  0.000  0.000  0.000  0.000  0.000  0.706
```

The filled states of r²SCAN, per eV and atom, summed from VASP's projections with a Gaussian of standard deviation 0.15 eV, and the two spectra in barns per eV and atom, are below. Rows with next to no filled states are left out.

| Binding energy (eV) | Cl s | Cl p | Cl d | Hg s | Hg p | Hg d | Hg f | At 1.5 keV | At 6 keV |
| --- | --- | --- | --- | --- | --- | --- | --- | --- | --- |
| -0.2 | 0.000 | 0.017 | 0.000 | 0.000 | 0.000 | 0.002 | 0.000 | 110 | 2.55 |
| 0.0 | 0.000 | 0.220 | 0.000 | 0.004 | 0.000 | 0.026 | 0.000 | 356 | 8.32 |
| 0.2 | 0.001 | 0.860 | 0.000 | 0.020 | 0.002 | 0.107 | 0.001 | 727 | 17 |
| 0.4 | 0.002 | 1.300 | 0.001 | 0.031 | 0.005 | 0.156 | 0.003 | 1000 | 23.4 |
| 0.6 | 0.003 | 1.209 | 0.001 | 0.027 | 0.008 | 0.137 | 0.003 | 1030 | 24 |
| 0.8 | 0.003 | 0.987 | 0.001 | 0.022 | 0.009 | 0.111 | 0.003 | 887 | 20.7 |
| 1.0 | 0.003 | 0.732 | 0.001 | 0.015 | 0.007 | 0.084 | 0.003 | 699 | 16.4 |
| 1.2 | 0.002 | 0.518 | 0.001 | 0.010 | 0.008 | 0.065 | 0.002 | 544 | 13 |
| 1.4 | 0.003 | 0.433 | 0.001 | 0.009 | 0.011 | 0.053 | 0.002 | 454 | 11.2 |
| 1.6 | 0.005 | 0.430 | 0.001 | 0.009 | 0.016 | 0.046 | 0.002 | 427 | 10.8 |
| 1.8 | 0.006 | 0.457 | 0.001 | 0.013 | 0.023 | 0.047 | 0.002 | 439 | 11.5 |
| 2.0 | 0.007 | 0.489 | 0.001 | 0.020 | 0.031 | 0.048 | 0.003 | 462 | 12.5 |
| 2.2 | 0.007 | 0.481 | 0.001 | 0.024 | 0.036 | 0.044 | 0.004 | 484 | 13.7 |
| 2.4 | 0.008 | 0.507 | 0.001 | 0.033 | 0.040 | 0.052 | 0.004 | 504 | 15 |
| 2.6 | 0.007 | 0.461 | 0.001 | 0.043 | 0.036 | 0.059 | 0.004 | 515 | 16.6 |
| 2.8 | 0.007 | 0.306 | 0.001 | 0.067 | 0.021 | 0.069 | 0.002 | 545 | 19.7 |
| 3.0 | 0.008 | 0.235 | 0.001 | 0.121 | 0.009 | 0.112 | 0.001 | 620 | 24.4 |
| 3.2 | 0.007 | 0.257 | 0.001 | 0.159 | 0.006 | 0.160 | 0.001 | 648 | 26.4 |
| 3.4 | 0.004 | 0.181 | 0.000 | 0.114 | 0.004 | 0.123 | 0.000 | 503 | 20.6 |
| 3.6 | 0.001 | 0.042 | 0.000 | 0.026 | 0.001 | 0.029 | 0.000 | 254 | 10.4 |
| 3.8 | 0.000 | 0.002 | 0.000 | 0.001 | 0.000 | 0.002 | 0.000 | 78 | 3.2 |
| 4.4 | 0.000 | 0.000 | 0.000 | 0.000 | 0.000 | 0.017 | 0.000 | 918 | 34.6 |
| 4.6 | 0.001 | 0.003 | 0.000 | 0.000 | 0.000 | 0.498 | 0.000 | 3050 | 115 |
| 4.8 | 0.004 | 0.015 | 0.000 | 0.000 | 0.000 | 2.573 | 0.000 | 5670 | 213 |
| 5.0 | 0.003 | 0.019 | 0.001 | 0.000 | 0.000 | 2.486 | 0.000 | 6510 | 245 |
| 5.2 | 0.001 | 0.044 | 0.003 | 0.001 | 0.000 | 1.272 | 0.000 | 6090 | 229 |
| 5.4 | 0.002 | 0.128 | 0.009 | 0.002 | 0.000 | 2.426 | 0.000 | 5830 | 219 |
| 5.6 | 0.001 | 0.101 | 0.007 | 0.002 | 0.000 | 1.732 | 0.000 | 4600 | 172 |
| 5.8 | 0.003 | 0.028 | 0.002 | 0.001 | 0.000 | 0.332 | 0.000 | 2700 | 101 |
| 6.0 | 0.030 | 0.108 | 0.005 | 0.010 | 0.000 | 0.368 | 0.000 | 1960 | 72.4 |
| 6.2 | 0.069 | 0.269 | 0.012 | 0.024 | 0.000 | 0.886 | 0.000 | 2070 | 76 |
| 6.4 | 0.041 | 0.175 | 0.008 | 0.015 | 0.000 | 0.574 | 0.000 | 1660 | 61 |
| 6.6 | 0.006 | 0.031 | 0.001 | 0.002 | 0.000 | 0.105 | 0.000 | 802 | 29.4 |
| 6.8 | 0.000 | 0.002 | 0.000 | 0.000 | 0.000 | 0.005 | 0.000 | 225 | 8.26 |
| 13.4 | 0.010 | 0.000 | 0.000 | 0.000 | 0.000 | 0.000 | 0.000 | 133 | 4.87 |
| 13.6 | 0.151 | 0.001 | 0.000 | 0.000 | 0.002 | 0.001 | 0.001 | 464 | 17 |
| 13.8 | 0.730 | 0.003 | 0.000 | 0.001 | 0.012 | 0.003 | 0.003 | 1010 | 36.7 |
| 14.0 | 1.170 | 0.005 | 0.000 | 0.003 | 0.018 | 0.010 | 0.004 | 1460 | 53.5 |
| 14.2 | 1.054 | 0.007 | 0.001 | 0.014 | 0.008 | 0.037 | 0.002 | 1600 | 58.5 |
| 14.4 | 1.037 | 0.009 | 0.001 | 0.024 | 0.002 | 0.055 | 0.000 | 1390 | 51 |
| 14.6 | 0.518 | 0.004 | 0.001 | 0.014 | 0.001 | 0.027 | 0.000 | 897 | 33 |
| 14.8 | 0.122 | 0.001 | 0.000 | 0.004 | 0.000 | 0.006 | 0.000 | 396 | 14.6 |
| 15.0 | 0.011 | 0.000 | 0.000 | 0.000 | 0.000 | 0.001 | 0.000 | 115 | 4.23 |

The peaks at 1.5 keV are below. A peak's place in LAK is the energy that has the same share of the electrons above it.

| Phase | Binding energy (eV) | In LAK (eV) | Height (b/eV per atom) | Made of |
| --- | --- | --- | --- | --- |
| HgCl2 | 0.5 ± <0.1 | 0.5 | 1040 | Cl p 57%, Hg d 40% |
| HgCl2 | 5.0 ± <0.1 | 5.0 | 6510 | Hg d 100% |
| HgCl2 | 14.2 ± 0.2 | 14.4 | 1600 | Cl s 92% |

### Cl2, a competing phase

In r²SCAN, on a 8×8×4 mesh, the highest filled level is at 0.5917 eV. The settings and the last cycles are below, and then, as a sample of VASP's projections, those of the highest filled band at the first k-point. The atoms are 4 Cl, in that order.

```
ENCUT = 500
ISMEAR = 0
SIGMA = 0.03
METAGGA = R2SCAN
LORBIT = 1
RWIGS = 1.1

       N       E                     dE             d eps       ncg     rms          rms(c)
DAV:   4    -0.245398169546E+02    0.29012E-04   -0.31496E-04  3952   0.996E-02    0.248E-02
DAV:   5    -0.245398160430E+02    0.91162E-06   -0.30670E-05  4112   0.299E-02
   1 F= -.24539816E+02 E0= -.24539816E+02  d E =-.197634E-12

band    14 # energy    0.59166317 # occ.  2.00000000
ion      s     py     pz     px    dxy    dyz    dz2    dxz  x2-y2    tot
    1  0.000  0.000  0.000  0.174  0.000  0.000  0.000  0.000  0.000  0.175
    2  0.000  0.000  0.000  0.174  0.000  0.000  0.000  0.000  0.000  0.175
    3  0.000  0.000  0.000  0.174  0.000  0.000  0.000  0.000  0.000  0.175
    4  0.000  0.000  0.000  0.174  0.000  0.000  0.000  0.000  0.000  0.175
tot    0.000  0.000  0.000  0.697  0.002  0.000  0.000  0.002  0.000  0.701
```

In LAK, on a 8×8×4 mesh, the highest filled level is at 0.5026 eV. The settings and the last cycles are below, and then, as a sample of VASP's projections, those of the highest filled band at the first k-point. The atoms are 4 Cl, in that order.

```
ENCUT = 500
ISMEAR = 0
SIGMA = 0.03
METAGGA = LAK
LORBIT = 1
RWIGS = 1.1

       N       E                     dE             d eps       ncg     rms          rms(c)
DAV:   6     0.206216156488E+01    0.90020E-05   -0.11707E-05  3872   0.287E-02    0.139E-02
DAV:   7     0.206215938198E+01   -0.21829E-05   -0.25926E-06  2640   0.112E-02
   1 F= 0.20621594E+01 E0= 0.20621594E+01  d E =-.154669E-12

band    14 # energy    0.50263719 # occ.  2.00000000
ion      s     py     pz     px    dxy    dyz    dz2    dxz  x2-y2    tot
    1  0.000  0.000  0.000  0.174  0.000  0.000  0.000  0.000  0.000  0.175
    2  0.000  0.000  0.000  0.174  0.000  0.000  0.000  0.000  0.000  0.175
    3  0.000  0.000  0.000  0.174  0.000  0.000  0.000  0.000  0.000  0.175
    4  0.000  0.000  0.000  0.174  0.000  0.000  0.000  0.000  0.000  0.175
tot    0.000  0.000  0.000  0.696  0.002  0.000  0.000  0.002  0.000  0.699
```

The filled states of r²SCAN, per eV and atom, summed from VASP's projections with a Gaussian of standard deviation 0.15 eV, and the two spectra in barns per eV and atom, are below. Rows with next to no filled states are left out.

| Binding energy (eV) | Cl s | Cl p | Cl d | At 1.5 keV | At 6 keV |
| --- | --- | --- | --- | --- | --- |
| -0.4 | 0.000 | 0.002 | 0.000 | 28.9 | 0.303 |
| -0.2 | 0.000 | 0.060 | 0.000 | 127 | 1.34 |
| 0.0 | 0.001 | 0.539 | 0.004 | 335 | 3.53 |
| 0.2 | 0.005 | 1.339 | 0.010 | 557 | 5.89 |
| 0.4 | 0.007 | 1.334 | 0.012 | 646 | 6.89 |
| 0.6 | 0.009 | 1.135 | 0.012 | 609 | 6.56 |
| 0.8 | 0.010 | 1.036 | 0.012 | 508 | 5.53 |
| 1.0 | 0.006 | 0.684 | 0.008 | 358 | 3.91 |
| 1.2 | 0.002 | 0.287 | 0.003 | 198 | 2.15 |
| 1.4 | 0.000 | 0.096 | 0.001 | 85.3 | 0.917 |
| 1.6 | 0.000 | 0.025 | 0.000 | 29.7 | 0.315 |
| 1.8 | 0.000 | 0.004 | 0.000 | 12.2 | 0.128 |
| 2.0 | 0.000 | 0.006 | 0.000 | 25.7 | 0.269 |
| 2.2 | 0.000 | 0.077 | 0.001 | 87.8 | 0.924 |
| 2.4 | 0.001 | 0.341 | 0.005 | 213 | 2.25 |
| 2.6 | 0.004 | 0.778 | 0.012 | 358 | 3.82 |
| 2.8 | 0.006 | 0.966 | 0.015 | 437 | 4.68 |
| 3.0 | 0.006 | 0.801 | 0.013 | 419 | 4.53 |
| 3.2 | 0.006 | 0.640 | 0.011 | 364 | 3.99 |
| 3.4 | 0.007 | 0.542 | 0.009 | 330 | 3.68 |
| 3.6 | 0.010 | 0.620 | 0.010 | 323 | 3.63 |
| 3.8 | 0.009 | 0.639 | 0.010 | 292 | 3.29 |
| 4.0 | 0.005 | 0.386 | 0.006 | 210 | 2.35 |
| 4.2 | 0.001 | 0.149 | 0.002 | 121 | 1.39 |
| 4.4 | 0.003 | 0.075 | 0.001 | 83.6 | 1.1 |
| 4.6 | 0.012 | 0.133 | 0.002 | 107 | 1.61 |
| 4.8 | 0.025 | 0.266 | 0.005 | 164 | 2.53 |
| 5.0 | 0.029 | 0.322 | 0.006 | 233 | 3.53 |
| 5.2 | 0.039 | 0.491 | 0.009 | 312 | 4.62 |
| 5.4 | 0.049 | 0.687 | 0.013 | 364 | 5.26 |
| 5.6 | 0.037 | 0.611 | 0.012 | 340 | 4.8 |
| 5.8 | 0.023 | 0.451 | 0.009 | 246 | 3.38 |
| 6.0 | 0.007 | 0.157 | 0.003 | 129 | 1.73 |
| 6.2 | 0.001 | 0.020 | 0.000 | 45.1 | 0.599 |
| 6.4 | 0.000 | 0.001 | 0.000 | 10 | 0.131 |
| 12.2 | 0.003 | 0.000 | 0.000 | 54.7 | 1.96 |
| 12.4 | 0.059 | 0.001 | 0.000 | 210 | 7.51 |
| 12.6 | 0.312 | 0.007 | 0.001 | 530 | 19 |
| 12.8 | 0.666 | 0.017 | 0.002 | 950 | 34 |
| 13.0 | 1.041 | 0.029 | 0.003 | 1260 | 44.9 |
| 13.2 | 1.014 | 0.030 | 0.002 | 1200 | 43 |
| 13.4 | 0.531 | 0.017 | 0.001 | 811 | 29 |
| 13.6 | 0.156 | 0.005 | 0.000 | 379 | 13.5 |
| 13.8 | 0.019 | 0.001 | 0.000 | 120 | 4.29 |
| 14.0 | 0.001 | 0.000 | 0.000 | 25 | 0.894 |
| 16.8 | 0.023 | 0.002 | 0.000 | 272 | 9.6 |
| 17.0 | 0.363 | 0.028 | 0.005 | 814 | 28.8 |
| 17.2 | 1.334 | 0.099 | 0.019 | 1410 | 49.8 |
| 17.4 | 1.306 | 0.094 | 0.018 | 1430 | 50.7 |
| 17.6 | 0.460 | 0.031 | 0.006 | 877 | 31 |
| 17.8 | 0.071 | 0.005 | 0.001 | 332 | 11.7 |
| 18.0 | 0.004 | 0.000 | 0.000 | 78.8 | 2.79 |

The peaks at 1.5 keV are below. A peak's place in LAK is the energy that has the same share of the electrons above it.

| Phase | Binding energy (eV) | In LAK (eV) | Height (b/eV per atom) | Made of |
| --- | --- | --- | --- | --- |
| Cl2 | 0.4 ± <0.1 | 0.4 | 646 | Cl p 99% |
| Cl2 | 2.9 ± <0.1 | 2.9 | 437 | Cl p 98% |
| Cl2 | 5.4 ± <0.1 | 5.4 | 364 | Cl p 84%, Cl s 16% |
| Cl2 | 13.1 ± 0.1 | 13.2 | 1280 | Cl s 99% |
| Cl2 | 17.3 ± 0.2 | 17.5 | 1520 | Cl s 97% |

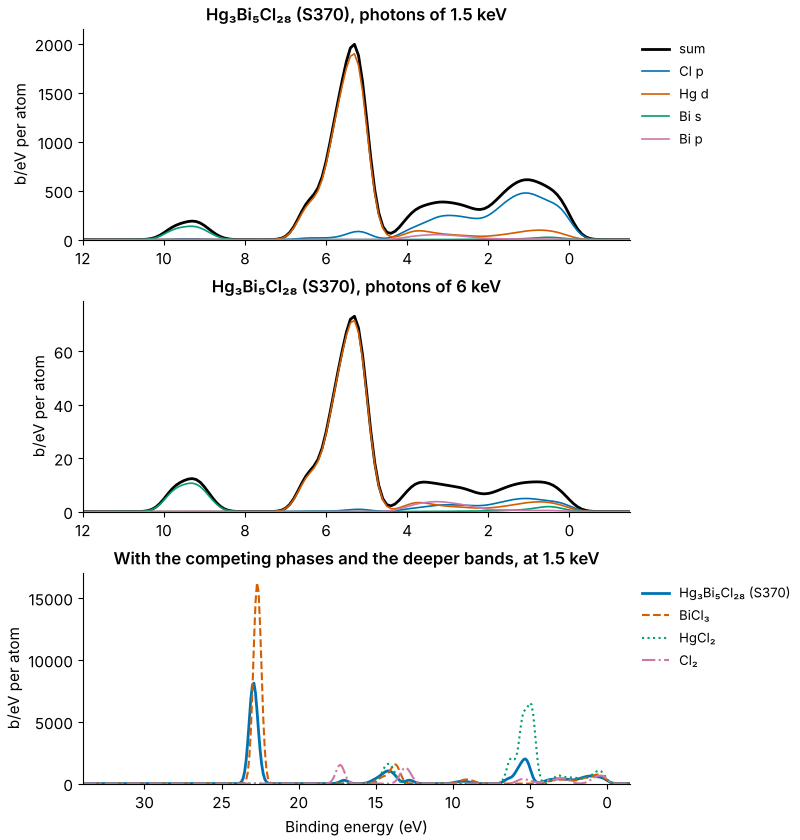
The valence photoemission of Hg3Bi5Cl28 (S370) in r²SCAN without spin–orbit coupling, by orbital at two photon energies, and beside its competing phases. Each crystal's energies are counted from its own valence top, or Fermi level if it has no gap, and lines are drawn 0.6 eV wide. The first two panels are scaled to the upper band, so a deeper peak may run off them.

### Wall times

Each is the whole time from the start to the converged result. Like runs can differ several times over from one machine to another.

```
VASP, r²SCAN, valence states, Hg3Bi5Cl28 (S370), 36 atoms, 500 eV, 3×3×3 k-points: 20.7 min on 16 virtual CPU cores (Intel(R) Xeon(R) Processor)
VASP, LAK, valence states, Hg3Bi5Cl28 (S370), 36 atoms, 500 eV, 3×3×3 k-points: 31.3 min on 16 virtual CPU cores (Intel(R) Xeon(R) Processor)
VASP, r²SCAN, valence states, BiCl3, 16 atoms, 500 eV, 5×4×3 k-points: 1.8 min on 16 virtual CPU cores (AMD EPYC)
VASP, LAK, valence states, BiCl3, 16 atoms, 500 eV, 5×4×3 k-points: 2.3 min on 16 virtual CPU cores (AMD EPYC)
VASP, r²SCAN, valence states, HgCl2, 12 atoms, 500 eV, 6×5×2 k-points: 1.5 min on 16 virtual CPU cores (AMD EPYC)
VASP, LAK, valence states, HgCl2, 12 atoms, 500 eV, 6×5×2 k-points: 1.3 min on 16 virtual CPU cores (Intel(R) Xeon(R) Processor)
VASP, r²SCAN, valence states, Cl2, 4 atoms, 500 eV, 8×8×4 k-points: 0.22 min on 16 virtual CPU cores (AMD EPYC)
VASP, LAK, valence states, Cl2, 4 atoms, 500 eV, 8×8×4 k-points: 0.20 min on 16 virtual CPU cores (AMD EPYC)
```

